# Simulated properties of K2Na2Ca10Ag3HgCl28, polymorph F1 (part 3 of 4)

The nominal charges in K2Na2Ca10Ag3HgCl28 are K +1, Na +1, Ca +2, Ag +1, Hg +1 and Cl -1. A structure search gave the polymorphs and their orderings their names. “The learned potential” is the interatomic potential of that search. PET-MAD and PET-OMat are open learned potentials, and are named wherever they're used. Our DFT code, like VASP, is a plane-wave DFT code. These logs supplement a report on the compound, whose other calculations supply the inputs that aren't derived here.

## Molecular dynamics of K2Na2Ca10Ag3HgCl28, polymorph F1

Classical molecular dynamics in a learned interatomic potential, by velocity Verlet with stochastic rescaling of the velocities and of the cell, which sample the constant-temperature, constant-pressure ensemble. It asks whether the structure survives heat, where it melts, and how its atoms move. The nuclei are classical, which overstates the heat capacity and the expansion of light or stiffly bound atoms near room temperature, and understates their motion. The potential has no explicit electrons or spins. The runs last tens of picoseconds in small boxes, so surviving them shows that nothing happens quickly, and says nothing of slow decomposition.

Polymorph F1 has several orderings. Only F1-1 was run, and it stands for orderings that have 100% of the weight at 300 K. No run is long enough for the orderings to come to equilibrium, so each keeps the one that it began with unless atoms are seen to move.

### The box

Relaxed again in the learned potential, the cell has 46 atoms, with a = 8.765, b = 11.868 and c = 12.122 Å, α = 106.6°, β = 95.3° and γ = 99.6°. Its volume is 25.609 Å³ per atom, 0.5% more than in r²SCAN+rVV10. This is the smallest cell with its shortest edges, and all directions below refer to it.

| Atom | Element | x | y | z |
| --- | --- | --- | --- | --- |
| 1 | Na | 0.6785 | 0.0220 | 0.3931 |
| 2 | Na | 0.4314 | 0.0004 | 0.9943 |
| 3 | Cl | 0.5152 | 0.5861 | 0.7466 |
| 4 | Cl | 0.5972 | 0.4963 | 0.0208 |
| 5 | Cl | 0.4260 | 0.1598 | 0.8383 |
| 6 | Cl | 0.2357 | 0.5241 | 0.1901 |
| 7 | Cl | 0.8419 | 0.2550 | 0.0097 |
| 8 | Cl | 0.2091 | 0.7752 | 0.4418 |
| 9 | Cl | 0.3525 | 0.0084 | 0.3074 |
| 10 | Cl | 0.2425 | 0.8523 | 0.7433 |
| 11 | Cl | 0.9841 | 0.9944 | 0.4425 |
| 12 | Cl | 0.8179 | 0.7431 | 0.5843 |
| 13 | Cl | 0.0608 | 0.5029 | 0.5772 |
| 14 | Cl | 0.4851 | 0.2446 | 0.1632 |
| 15 | Cl | 0.1843 | 0.4340 | 0.8573 |
| 16 | Cl | 0.6073 | 0.7663 | 0.2854 |
| 17 | Cl | 0.0139 | 0.0872 | 0.7453 |
| 18 | Cl | 0.1169 | 0.0021 | 0.0188 |
| 19 | Cl | 0.9266 | 0.6619 | 0.8342 |
| 20 | Cl | 0.7288 | 0.0233 | 0.1753 |
| 21 | Cl | 0.3501 | 0.7689 | 0.0101 |
| 22 | Cl | 0.7078 | 0.2730 | 0.4421 |
| 23 | Cl | 0.8443 | 0.5087 | 0.3011 |
| 24 | Cl | 0.7404 | 0.3502 | 0.7414 |
| 25 | Cl | 0.4864 | 0.4929 | 0.4456 |
| 26 | Cl | 0.3149 | 0.2412 | 0.5827 |
| 27 | Cl | 0.5557 | 0.9998 | 0.5798 |
| 28 | Cl | 0.9894 | 0.7588 | 0.1685 |
| 29 | Cl | 0.6805 | 0.9341 | 0.8597 |
| 30 | Cl | 0.1042 | 0.2622 | 0.2850 |
| 31 | K | 0.1899 | 0.2633 | 0.0152 |
| 32 | K | 0.6914 | 0.7564 | 0.0132 |
| 33 | Ca | 0.8957 | 0.7522 | 0.3764 |
| 34 | Ca | 0.4555 | 0.3787 | 0.8010 |
| 35 | Ca | 0.2533 | 0.0127 | 0.6050 |
| 36 | Ca | 0.2243 | 0.6339 | 0.7873 |
| 37 | Ca | 0.7976 | 0.2637 | 0.2295 |
| 38 | Ca | 0.3929 | 0.2506 | 0.3744 |
| 39 | Ca | 0.9580 | 0.8834 | 0.8057 |
| 40 | Ca | 0.7562 | 0.5144 | 0.6075 |
| 41 | Ca | 0.7219 | 0.1312 | 0.7832 |
| 42 | Ca | 0.2992 | 0.7641 | 0.2262 |
| 43 | Ag | 0.1879 | 0.5282 | 0.4028 |
| 44 | Ag | 0.5342 | 0.5051 | 0.2314 |
| 45 | Ag | 0.0312 | 0.0088 | 0.2234 |
| 46 | Hg | 0.9192 | 0.4988 | 0.0128 |

It was repeated 2×2×2 times, which gives 368 atoms and a box 17.1 Å wide at its narrowest. The time step was 3 fs, set by the lightest atom.

### Heating until it flows

Three independent runs began at 100 K and were heated at 20 K/ps at zero pressure, with the cell free to change size and shape. The first run's table has every element. Each row is a mean over 2 ps. An element's order is the projection of its 20 strongest Bragg amplitudes on those of the crystal at rest, Re Σ F(hkl) F₀(hkl)* / Σ |F₀(hkl)|². Vibration lowers it gently, and melting takes it to 0. Its move is the mean squared shift, in Å², of its atoms' mean positions since two rows before. The order counts as lost from where its mean over the atoms stays under 0.25, which sliding layers or turning groups can bring about too. The box flows from where every element's move stays over 1.5 Å².

| T (K) | Enthalpy (meV/atom) | V (Å³/atom) | Na order | Cl order | K order | Ca order | Ag order | Hg order | Mean order | Na move | Cl move | K move | Ca move | Ag move | Hg move |
| --- | --- | --- | --- | --- | --- | --- | --- | --- | --- | --- | --- | --- | --- | --- | --- |
| 120 | 0.0 | 25.813 | 0.98 | 0.96 | 0.99 | 0.98 | 0.98 | 0.99 | 0.97 | 0.00 | 0.00 | 0.00 | 0.00 | 0.00 | 0.00 |
| 160 | 11.3 | 25.823 | 0.98 | 0.95 | 0.99 | 0.98 | 0.97 | 0.99 | 0.96 | 0.00 | 0.00 | 0.00 | 0.00 | 0.00 | 0.01 |
| 199 | 22.4 | 25.880 | 0.97 | 0.93 | 0.99 | 0.97 | 0.97 | 0.98 | 0.95 | 0.00 | 0.00 | 0.00 | 0.00 | 0.00 | 0.00 |
| 239 | 32.4 | 25.926 | 0.97 | 0.92 | 0.98 | 0.96 | 0.96 | 0.97 | 0.94 | 0.00 | 0.00 | 0.00 | 0.00 | 0.00 | 0.01 |
| 279 | 42.5 | 26.131 | 0.95 | 0.90 | 0.98 | 0.96 | 0.95 | 0.97 | 0.92 | 0.01 | 0.00 | 0.00 | 0.00 | 0.01 | 0.01 |
| 319 | 52.0 | 26.246 | 0.95 | 0.89 | 0.98 | 0.95 | 0.94 | 0.97 | 0.91 | 0.00 | 0.00 | 0.00 | 0.00 | 0.01 | 0.01 |
| 358 | 64.4 | 26.397 | 0.94 | 0.87 | 0.97 | 0.94 | 0.92 | 0.97 | 0.90 | 0.01 | 0.00 | 0.00 | 0.00 | 0.01 | 0.01 |
| 398 | 74.3 | 26.231 | 0.95 | 0.86 | 0.97 | 0.94 | 0.93 | 0.98 | 0.89 | 0.01 | 0.00 | 0.00 | 0.00 | 0.01 | 0.01 |
| 438 | 87.9 | 26.486 | 0.94 | 0.86 | 0.97 | 0.94 | 0.93 | 0.97 | 0.89 | 0.01 | 0.00 | 0.00 | 0.00 | 0.02 | 0.01 |
| 478 | 97.3 | 26.427 | 0.93 | 0.85 | 0.97 | 0.93 | 0.92 | 0.96 | 0.88 | 0.01 | 0.00 | 0.00 | 0.00 | 0.01 | 0.02 |
| 518 | 105.2 | 26.574 | 0.93 | 0.84 | 0.97 | 0.93 | 0.91 | 0.97 | 0.88 | 0.01 | 0.01 | 0.00 | 0.00 | 0.02 | 0.02 |
| 557 | 120.7 | 26.841 | 0.92 | 0.81 | 0.96 | 0.91 | 0.89 | 0.96 | 0.85 | 0.02 | 0.01 | 0.01 | 0.01 | 0.04 | 0.01 |
| 597 | 129.2 | 26.872 | 0.90 | 0.79 | 0.96 | 0.91 | 0.89 | 0.95 | 0.84 | 0.02 | 0.01 | 0.01 | 0.01 | 0.02 | 0.02 |
| 637 | 140.2 | 26.851 | 0.90 | 0.77 | 0.95 | 0.90 | 0.89 | 0.96 | 0.83 | 0.02 | 0.01 | 0.01 | 0.01 | 0.04 | 0.02 |
| 677 | 160.4 | 27.117 | 0.89 | 0.75 | 0.94 | 0.88 | 0.84 | 0.95 | 0.80 | 0.03 | 0.02 | 0.01 | 0.01 | 0.06 | 0.03 |
| 716 | 164.4 | 27.283 | 0.90 | 0.75 | 0.94 | 0.89 | 0.79 | 0.94 | 0.80 | 0.04 | 0.03 | 0.02 | 0.01 | 0.32 | 0.12 |
| 756 | 172.7 | 27.314 | 0.83 | 0.71 | 0.94 | 0.86 | 0.76 | 0.95 | 0.76 | 0.31 | 0.03 | 0.02 | 0.03 | 0.38 | 0.11 |
| 796 | 173.9 | 27.331 | 0.86 | 0.69 | 0.93 | 0.85 | 0.75 | 0.93 | 0.75 | 0.04 | 0.03 | 0.02 | 0.01 | 0.20 | 0.04 |
| 836 | 194.6 | 27.672 | 0.67 | 0.67 | 0.93 | 0.84 | 0.71 | 0.91 | 0.72 | 1.46 | 0.04 | 0.02 | 0.03 | 0.47 | 0.08 |
| 876 | 218.8 | 27.879 | 0.70 | 0.64 | 0.92 | 0.82 | 0.65 | 0.91 | 0.70 | 1.33 | 0.04 | 0.04 | 0.03 | 0.24 | 0.10 |
| 915 | 220.7 | 27.925 | 0.69 | 0.62 | 0.92 | 0.81 | 0.63 | 0.91 | 0.68 | 0.77 | 0.04 | 0.04 | 0.04 | 0.96 | 0.09 |
| 955 | 234.2 | 28.212 | 0.70 | 0.61 | 0.91 | 0.80 | 0.64 | 0.90 | 0.68 | 0.26 | 0.05 | 0.06 | 0.05 | 0.37 | 0.15 |
| 995 | 251.7 | 28.259 | 0.66 | 0.50 | 0.90 | 0.71 | 0.54 | 0.88 | 0.58 | 1.30 | 0.12 | 0.08 | 0.15 | 0.76 | 0.17 |
| 1035 | 260.0 | 28.485 | 0.60 | 0.49 | 0.84 | 0.69 | 0.52 | 0.87 | 0.57 | 1.64 | 0.18 | 0.23 | 0.20 | 1.55 | 0.30 |
| 1074 | 282.5 | 28.765 | 0.61 | 0.39 | 0.76 | 0.59 | 0.47 | 0.81 | 0.48 | 1.60 | 0.36 | 0.84 | 0.39 | 3.19 | 0.86 |
| 1114 | 304.9 | 29.611 | 0.46 | 0.31 | 0.74 | 0.50 | 0.29 | 0.70 | 0.38 | 3.59 | 0.72 | 1.22 | 0.66 | 4.92 | 2.04 |
| 1154 | 326.3 | 29.875 | 0.33 | 0.19 | 0.54 | 0.32 | 0.16 | 0.58 | 0.25 | 4.02 | 1.69 | 2.25 | 1.54 | 6.28 | 3.10 |
| 1194 | 355.0 | 30.742 | 0.13 | 0.03 | 0.33 | 0.09 | 0.06 | 0.41 | 0.07 | 9.48 | 5.30 | 4.13 | 4.31 | 13.11 | 5.23 |
| 1234 | 375.6 | 31.217 | 0.05 | 0.02 | 0.21 | 0.06 | 0.06 | 0.21 | 0.04 | 13.49 | 7.41 | 9.02 | 5.83 | 13.26 | 8.88 |
| 1273 | 395.9 | 31.723 | 0.07 | 0.02 | 0.10 | 0.02 | 0.00 | 0.09 | 0.02 | 15.79 | 7.85 | 12.46 | 6.78 | 13.87 | 11.55 |
| 1313 | 401.9 | 31.607 | 0.08 | 0.01 | 0.00 | 0.00 | 0.00 | 0.00 | 0.01 | 14.27 | 8.77 | 11.73 | 7.39 | 21.09 | 14.19 |
| 1353 | 407.3 | 31.730 | 0.05 | 0.01 | -0.02 | -0.01 | -0.01 | -0.05 | 0.00 | 20.03 | 10.20 | 9.42 | 7.64 | 14.52 | 14.57 |
| 1393 | 422.5 | 32.320 | 0.01 | -0.01 | 0.01 | -0.01 | 0.02 | -0.01 | -0.01 | 17.26 | 11.21 | 13.36 | 8.35 | 19.53 | 8.58 |

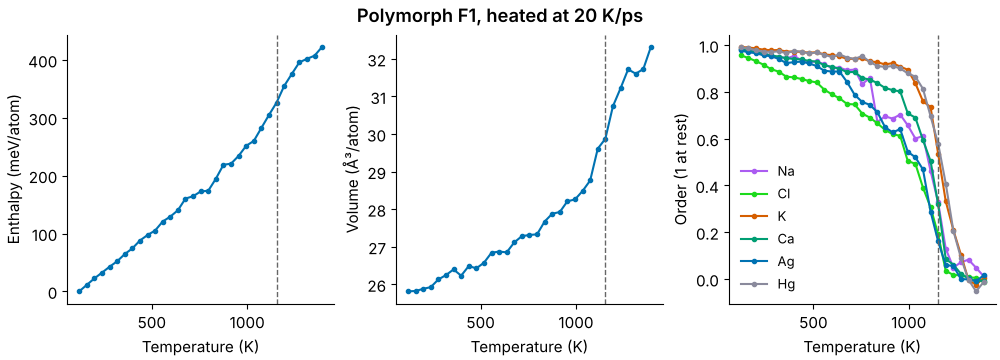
The enthalpy (from the first point), volume and each element's order as polymorph F1 is heated at 20 K/ps in the learned potential. The dashed line, at 1154 K, is where the order's mean over the atoms falls under 0.25 for good.

Heated at 20 K/ps, the crystal lost its order at about 1154 K and flowed from there. A perfect crystal with no surface superheats at this rate, so it would melt below where it flowed.

Another run, with the order's mean over the atoms, and the least move among the elements:

| T (K) | Enthalpy (meV/atom) | V (Å³/atom) | Mean order | Move |
| --- | --- | --- | --- | --- |
| 120 | 0.0 | 25.924 | 0.97 | 0.00 |
| 160 | 10.3 | 25.920 | 0.96 | 0.00 |
| 199 | 20.1 | 25.918 | 0.95 | 0.00 |
| 239 | 31.3 | 26.051 | 0.95 | 0.00 |
| 279 | 43.4 | 26.139 | 0.93 | 0.00 |
| 319 | 52.0 | 26.306 | 0.92 | 0.00 |
| 358 | 64.1 | 26.318 | 0.91 | 0.00 |
| 398 | 76.7 | 26.329 | 0.90 | 0.00 |
| 438 | 84.4 | 26.606 | 0.88 | 0.00 |
| 478 | 91.7 | 26.553 | 0.88 | 0.00 |
| 518 | 106.7 | 26.616 | 0.86 | 0.00 |
| 557 | 112.9 | 26.669 | 0.86 | 0.00 |
| 597 | 126.9 | 26.733 | 0.85 | 0.00 |
| 637 | 142.3 | 26.775 | 0.83 | 0.01 |
| 677 | 148.0 | 26.992 | 0.81 | 0.01 |
| 716 | 162.1 | 27.202 | 0.79 | 0.02 |
| 756 | 176.5 | 27.491 | 0.77 | 0.02 |
| 796 | 188.1 | 27.490 | 0.76 | 0.02 |
| 836 | 202.9 | 27.885 | 0.72 | 0.02 |
| 876 | 208.5 | 27.707 | 0.68 | 0.03 |
| 915 | 216.6 | 27.824 | 0.66 | 0.05 |
| 955 | 225.3 | 27.926 | 0.66 | 0.05 |
| 995 | 251.4 | 28.447 | 0.61 | 0.06 |
| 1035 | 277.9 | 28.842 | 0.53 | 0.09 |
| 1074 | 291.2 | 29.088 | 0.41 | 0.38 |
| 1114 | 321.7 | 29.887 | 0.21 | 1.73 |
| 1154 | 351.4 | 30.934 | 0.05 | 5.16 |
| 1194 | 371.1 | 31.419 | 0.00 | 6.25 |
| 1234 | 383.5 | 32.181 | 0.01 | 5.78 |
| 1273 | 397.5 | 32.586 | -0.01 | 5.85 |
| 1313 | 425.1 | 33.125 | -0.01 | 6.26 |
| 1353 | 439.8 | 33.098 | 0.00 | 10.06 |

Another run, with the order's mean over the atoms, and the least move among the elements:

| T (K) | Enthalpy (meV/atom) | V (Å³/atom) | Mean order | Move |
| --- | --- | --- | --- | --- |
| 120 | 0.0 | 25.869 | 0.97 | 0.00 |
| 160 | 9.2 | 25.942 | 0.96 | 0.00 |
| 199 | 19.6 | 25.949 | 0.95 | 0.00 |
| 239 | 29.9 | 26.158 | 0.94 | 0.00 |
| 279 | 43.1 | 26.172 | 0.93 | 0.00 |
| 319 | 51.2 | 26.153 | 0.92 | 0.00 |
| 358 | 62.7 | 26.235 | 0.91 | 0.00 |
| 398 | 73.3 | 26.346 | 0.91 | 0.00 |
| 438 | 83.8 | 26.394 | 0.89 | 0.00 |
| 478 | 100.0 | 26.676 | 0.88 | 0.00 |
| 518 | 109.1 | 26.782 | 0.86 | 0.01 |
| 557 | 120.4 | 26.887 | 0.85 | 0.00 |
| 597 | 124.0 | 26.725 | 0.84 | 0.01 |
| 637 | 140.2 | 26.846 | 0.83 | 0.01 |
| 677 | 148.3 | 26.926 | 0.83 | 0.01 |
| 716 | 156.5 | 27.044 | 0.80 | 0.01 |
| 756 | 174.8 | 27.452 | 0.77 | 0.02 |
| 796 | 178.8 | 27.676 | 0.74 | 0.02 |
| 836 | 195.5 | 27.600 | 0.71 | 0.06 |
| 876 | 202.1 | 27.487 | 0.72 | 0.03 |
| 915 | 224.3 | 27.972 | 0.65 | 0.08 |
| 955 | 237.6 | 28.309 | 0.60 | 0.24 |
| 995 | 255.5 | 28.657 | 0.54 | 0.25 |
| 1035 | 274.9 | 28.590 | 0.49 | 0.39 |
| 1074 | 286.7 | 29.229 | 0.40 | 0.61 |
| 1114 | 316.2 | 29.730 | 0.35 | 0.90 |
| 1154 | 348.7 | 30.280 | 0.16 | 1.62 |
| 1194 | 355.0 | 30.959 | 0.04 | 4.06 |
| 1234 | 377.9 | 31.791 | 0.02 | 4.85 |
| 1273 | 392.1 | 32.702 | 0.00 | 9.16 |
| 1313 | 404.2 | 33.470 | 0.01 | 9.80 |
| 1353 | 428.2 | 33.790 | 0.00 | 9.86 |
| 1393 | 450.4 | 33.708 | 0.00 | 12.67 |

Read in the same way, the runs give:

| Run | Order lost (K) | Flows (K) |
| --- | --- | --- |
| 1 | 1154 | 1154 |
| 2 | 1114 | 1114 |
| 3 | 1154 | 1154 |

Over 3 independent heating runs the order was lost at 1141 ± 20 K. That error is the runs' scatter, and leaves out the potential's own. It is the standard error of the mean, or half the step between rows if that is larger.

### The crystal beside its own melt

A second copy of the box was melted, and cooled to 880 K. That melt and the crystal were each followed there for 8 ps at zero pressure. The enthalpy is from the crystal at rest. Errors are from five blocks, and are doubled, since blocks so short are correlated.

|  | Enthalpy (meV/atom) | V (Å³/atom) |
| --- | --- | --- |
| Crystal | 251.7 ± 1.5 | 28.043 ± 0.070 |
| Melt | 292.8 ± 4.3 | 29.781 ± 0.160 |

So the heat of melting at that temperature is 292.8 − 251.7 = 41 ± 5 meV per atom, and the volume changes by 29.781/28.043 − 1 = 6%. A melt that is thick at that temperature may not have had time to settle, which those errors leave out.

A surface takes away the barrier to melting, so such a melt was stacked on a slab of the crystal 34.9 Å thick, cut across the a axis where that leaves the least dipole. That gave 1104 atoms, 54.9 Å long, with two interfaces of 588 Å². Copies settled for 4 ps at each temperature and then ran for 40 ps at zero pressure. Melting takes up heat and freezing gives it out, so the enthalpy shows which side grows. The table has it in meV per atom, from the mean of each run's first three values.

| Time (ps) | 690 K | 780 K | 860 K | 950 K | 1040 K | 1120 K |
| --- | --- | --- | --- | --- | --- | --- |
| 1 | 4.1 | 1.4 | -1.3 | -2.2 | 0.2 | -3.8 |
| 3 | 1.0 | -0.5 | 0.4 | -0.5 | -3.1 | 1.7 |
| 5 | -5.1 | -0.9 | 0.8 | 2.7 | 2.9 | 2.1 |
| 7 | -4.0 | -7.0 | 1.3 | 3.1 | 5.6 | 8.9 |
| 9 | -1.0 | -6.3 | 2.4 | 2.7 | 13.8 | 8.6 |
| 11 | -1.3 | -2.0 | 6.7 | 4.9 | 9.3 | 7.9 |
| 13 | -3.6 | 1.5 | 8.3 | 10.0 | 8.2 | 12.1 |
| 15 | -1.0 | 3.2 | 6.2 | 7.9 | 5.4 | 6.0 |
| 17 | -3.9 | -0.5 | 11.4 | 17.1 | 7.9 | 5.1 |
| 19 | -3.3 | 2.3 | 12.0 | 14.7 | 10.0 | 1.8 |
| 21 | -6.2 | 1.3 | 15.1 | 14.7 | 9.4 | 4.8 |
| 23 | -4.0 | 1.7 | 20.0 | 15.0 | 10.8 | 5.7 |
| 25 | -4.5 | 5.5 | 20.1 | 15.2 | 6.2 | 6.3 |
| 27 | -2.0 | 8.1 | 14.4 | 18.8 | 3.7 | 7.2 |
| 29 | -5.4 | 9.3 | 14.0 | 11.5 | 1.6 | 8.4 |
| 31 | -4.7 | 4.0 | 13.7 | 13.1 | 4.9 | -4.5 |
| 33 | -2.8 | -0.5 | 11.0 | 18.2 | 6.0 | 1.1 |
| 35 | -2.6 | 7.3 | 22.0 | 19.4 | 4.7 | 9.8 |
| 37 | -1.1 | 5.5 | 23.8 | 15.7 | 6.5 | 10.0 |
| 39 | -6.6 | 4.3 | 11.8 | 15.5 | 9.6 | 5.5 |

The mean of the last three values, over the heat of melting of 41 meV per atom, is the run's rise, which is about the share of the box that melted between those times. It misses what melted sooner, so it can be small in a hot run whose slab has gone. Its error is from the scatter between successive values, taken 1.6 times since they are correlated. The table also gives the share of each element's atoms in the slab that ended within 1.5 Å of where they began, and the share of the melt's atoms within 0.7 Å of the crystal's lattice, carried on beyond its faces, at the start and at the end. A run melts if its rise is over 6% and over twice its error. If instead no element kept 30% of its places, its slab counts as gone, by melting while it settled, provided that a colder run melted. Otherwise it has only left its places, as sliding would do too. It grows if half the melt ends on the lattice, or if the enthalpy fell by 6% and the share on the lattice rose by 10 points, since a cold melt also gives out heat by relaxing.

| T (K) | Rise (%) | Na kept (%) | Cl kept (%) | K kept (%) | Ca kept (%) | Ag kept (%) | Hg kept (%) | Melt on the lattice (%) | Verdict |
| --- | --- | --- | --- | --- | --- | --- | --- | --- | --- |
| 690 | -8 ± 6 | 62 | 88 | 81 | 84 | 58 | 62 | 5 to 4 | steady |
| 780 | 14 ± 8 | 44 | 60 | 41 | 53 | 15 | 38 | 4 to 1 | steady |
| 860 | 47 ± 10 | 3 | 6 | 3 | 4 | 2 | 0 | 3 to 3 | melts |
| 950 | 41 ± 8 | 0 | 2 | 3 | 4 | 0 | 12 | 1 to 1 | melts |
| 1040 | 17 ± 8 | 0 | 1 | 0 | 2 | 0 | 0 | 2 to 3 | melts |
| 1120 | 21 ± 11 | 0 | 0 | 0 | 1 | 0 | 0 | 2 to 2 | slab gone |

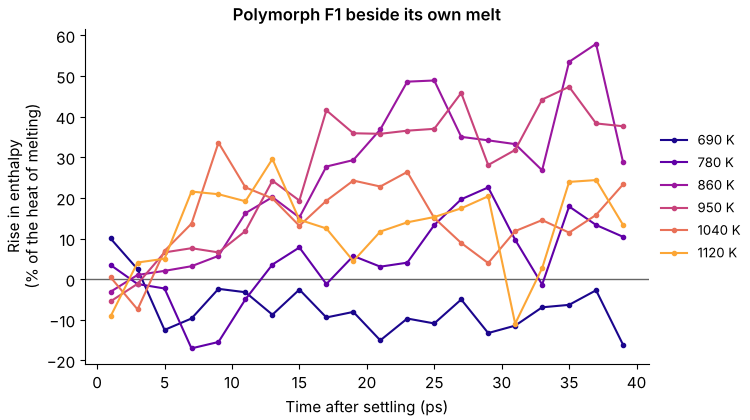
The enthalpy of a box of polymorph F1 and its melt against time, at 6 temperatures, from each run's start and as a share of the heat of melting. A rising line is melting, and a falling one is growth or a relaxing melt. A level line is a slab that neither melts nor grows, or one that has already gone. At 1120 K the slab had gone, but any rise from the run's start to its end is too small or too uncertain to show by itself that it melted.

Beside its own melt it melted from 860 K, and at 780 K did not clearly melt in 40 ps. It was never seen to grow, so the melting point may be well below 860 K, and below runs in which the slab stood. A complex crystal grows far more slowly than it melts, and a slab this thin can melt a little below the bulk. This is melting to a liquid of the same composition, and a real sample may first split into other compounds, which takes longer than any of these runs.

### Runs at fixed temperatures

Independent runs began from the crystal at rest. Each settled for 10 ps and was measured for 20 ps at zero pressure, and then ran for 20 ps in its mean cell with a weak thermostat, so that the vibrations are undisturbed. The temperatures were chosen from the runs above. The enthalpy is measured from the crystal at rest, and errors are from five blocks.

| T set (K) | T found (K) | Enthalpy (meV/atom) | V (Å³/atom) | a (Å) | b (Å) | c (Å) | α (°) | β (°) | γ (°) |
| --- | --- | --- | --- | --- | --- | --- | --- | --- | --- |
| 300 | 305 | 80.7 ± 0.5 | 26.267 ± 0.034 | 8.839 ± 0.005 | 11.973 ± 0.014 | 12.213 ± 0.013 | 106.45 ± 0.09 | 95.40 ± 0.09 | 99.64 ± 0.12 |
| 400 | 401 | 106.6 ± 0.4 | 26.441 ± 0.031 | 8.838 ± 0.012 | 12.023 ± 0.014 | 12.242 ± 0.019 | 106.58 ± 0.13 | 95.11 ± 0.23 | 99.60 ± 0.15 |
| 500 | 506 | 135.9 ± 0.9 | 26.697 ± 0.023 | 8.882 ± 0.017 | 11.994 ± 0.018 | 12.316 ± 0.029 | 106.02 ± 0.28 | 95.25 ± 0.16 | 100.02 ± 0.12 |
| 625 | 636 | 171.7 ± 1.1 | 27.100 ± 0.040 | 8.886 ± 0.014 | 12.123 ± 0.021 | 12.361 ± 0.017 | 105.69 ± 0.36 | 96.40 ± 0.22 | 99.58 ± 0.07 |
| 725 | 721 | 196.4 ± 2.0 | 27.503 ± 0.089 | 8.868 ± 0.014 | 12.144 ± 0.012 | 12.555 ± 0.033 | 105.95 ± 0.35 | 95.92 ± 0.35 | 99.69 ± 0.18 |

A run that is still changing shows a drift. These are successive tenths of each measured stretch, as the enthalpy in meV per atom and V in Å³ per atom.

| Tenth | 300 K | 400 K | 500 K | 625 K | 725 K |
| --- | --- | --- | --- | --- | --- |
| 1 | 83.0, 26.303 | 106.7, 26.418 | 134.6, 26.680 | 169.2, 27.021 | 185.1, 27.519 |
| 2 | 81.7, 26.321 | 108.4, 26.483 | 134.8, 26.787 | 166.1, 27.191 | 194.5, 27.491 |
| 3 | 79.3, 26.345 | 107.7, 26.464 | 138.7, 26.671 | 169.7, 27.029 | 191.9, 27.149 |
| 4 | 81.6, 26.387 | 106.3, 26.476 | 136.0, 26.669 | 173.7, 26.903 | 198.1, 27.214 |
| 5 | 80.0, 26.206 | 107.1, 26.418 | 136.8, 26.478 | 171.7, 27.005 | 196.0, 27.668 |
| 6 | 81.7, 26.143 | 103.6, 26.324 | 139.5, 26.782 | 176.0, 27.172 | 199.3, 27.726 |
| 7 | 81.3, 26.207 | 106.0, 26.310 | 140.1, 26.877 | 175.6, 27.366 | 199.6, 27.580 |
| 8 | 78.7, 26.332 | 106.4, 26.448 | 131.6, 26.645 | 170.2, 27.061 | 203.8, 27.676 |
| 9 | 78.8, 26.165 | 106.2, 26.591 | 132.2, 26.623 | 171.9, 27.147 | 197.1, 27.559 |
| 10 | 80.6, 26.260 | 107.2, 26.481 | 134.2, 26.756 | 173.3, 27.110 | 199.0, 27.452 |

Straight lines were put through the runs at 300, 400, 500, 625 and 725 K. They take the two coldest runs, and further ones for as long as the framework stands, no element diffuses and the relaxed frame stays within 3 meV per atom of the coldest's (below). A line's slope is Σ (T − T̄) y / Σ (T − T̄)², where T is the temperature found and Σ (T − T̄)² = 114247 K². With y = ln V, the volume's expansion is 12.476/114247 = 109 ± 10 × 10⁻⁶/K. The same for a, b and c gives 11 ± 6, 35 ± 9 and 60 ± 14 × 10⁻⁶/K. With y the enthalpy in meV, the heat capacity is 31765/114247 = 0.2780 meV/K per atom, or 3.23 ± 0.05 k. The errors are from the blocks' errors, or from the points' scatter about the line where that is larger. These are means over that range with classical nuclei, and a classical harmonic crystal has exactly 3 k.

### Whether it survives

The last frame of each run was relaxed at 0 K, cell and all. A crystal that only vibrated returns to its starting energy, one that gathered defects ends above it, and an end below it is a lower structure or distortion that this box can hold. The framework counts as standing if the order's mean over the atoms is over 0.2 and some element's is over 0.3.

| T (K) | Na order | Cl order | K order | Ca order | Ag order | Hg order | Mean order | Relaxed energy (meV/atom) | Relaxed V (Å³/atom) | Atoms off their sites |
| --- | --- | --- | --- | --- | --- | --- | --- | --- | --- | --- |
| 300 | 0.96 | 0.90 | 0.98 | 0.96 | 0.95 | 0.98 | 0.93 | 0.0 | 25.611 | 0 |
| 400 | 0.94 | 0.87 | 0.97 | 0.94 | 0.93 | 0.98 | 0.90 | 0.0 | 25.611 | 0 |
| 500 | 0.92 | 0.81 | 0.96 | 0.92 | 0.89 | 0.97 | 0.86 | -0.5 | 25.669 | 1 Cl, 1 Ag |
| 625 | 0.81 | 0.76 | 0.95 | 0.89 | 0.78 | 0.94 | 0.80 | -1.1 | 25.693 | 3 Cl, 3 Ag |
| 725 | 0.74 | 0.68 | 0.93 | 0.85 | 0.65 | 0.91 | 0.73 | -0.5 | 25.802 | 2 Na, 10 Cl, 2 Ca, 7 Ag, 2 Hg |

The framework stood for 50 ps at 300, 400, 500, 625 and 725 K. Relaxed at 0 K, the last frame from 300 and 400 K returned to the starting structure. That from 625 K ended 1.1 meV per atom below the starting structure, with 6 atoms more than 0.7 Å from any starting site of their element, and 500 K gave a lower state too. That from 725 K ended level with the starting structure, with 23 atoms more than 0.7 Å from any starting site of their element. Most Ag atoms were at some time over 1 Å from their first site at 725 K, though no D was resolved. Wide swings, groups that turn or tilt, and a few hops can each do that. No element's own diffusion was resolved while the framework stood.

### Thermal motion

The atoms' paths were followed over the last 40 ps of each run.

The mean squared displacement of Na, in Å²:

| Time (ps) | 300 K | 400 K | 500 K | 625 K | 725 K |
| --- | --- | --- | --- | --- | --- |
| 0.05 | 0.073 | 0.095 | 0.122 | 0.152 | 0.174 |
| 0.10 | 0.190 | 0.250 | 0.321 | 0.410 | 0.472 |
| 0.15 | 0.252 | 0.335 | 0.438 | 0.574 | 0.672 |
| 0.26 | 0.279 | 0.379 | 0.510 | 0.700 | 0.845 |
| 0.46 | 0.239 | 0.336 | 0.466 | 0.710 | 0.922 |
| 0.77 | 0.231 | 0.326 | 0.472 | 0.787 | 1.023 |
| 1.33 | 0.228 | 0.317 | 0.488 | 0.891 | 1.156 |
| 2.29 | 0.226 | 0.322 | 0.497 | 1.029 | 1.462 |
| 3.98 | 0.228 | 0.310 | 0.513 | 1.167 | 1.657 |
| 6.02 | 0.230 | 0.334 | 0.519 | 1.282 | 1.808 |
| 8.01 | 0.234 | 0.327 | 0.486 | 1.309 | 1.831 |
| 10.00 | 0.232 | 0.328 | 0.543 | 1.301 | 2.037 |
| 11.98 | 0.209 | 0.324 | 0.513 | 1.324 | 1.894 |
| 13.97 | 0.222 | 0.337 | 0.517 | 1.325 | 2.049 |
| 16.01 | 0.245 | 0.312 | 0.500 | 1.325 | 2.012 |

The mean squared displacement of Cl, in Å²:

| Time (ps) | 300 K | 400 K | 500 K | 625 K | 725 K |
| --- | --- | --- | --- | --- | --- |
| 0.05 | 0.045 | 0.060 | 0.077 | 0.095 | 0.110 |
| 0.10 | 0.111 | 0.147 | 0.190 | 0.236 | 0.278 |
| 0.15 | 0.141 | 0.189 | 0.249 | 0.310 | 0.375 |
| 0.26 | 0.159 | 0.216 | 0.290 | 0.370 | 0.461 |
| 0.46 | 0.143 | 0.193 | 0.270 | 0.365 | 0.478 |
| 0.77 | 0.136 | 0.189 | 0.269 | 0.362 | 0.486 |
| 1.33 | 0.128 | 0.172 | 0.249 | 0.341 | 0.457 |
| 2.29 | 0.132 | 0.183 | 0.255 | 0.342 | 0.472 |
| 3.98 | 0.127 | 0.175 | 0.263 | 0.360 | 0.468 |
| 6.02 | 0.133 | 0.177 | 0.265 | 0.348 | 0.479 |
| 8.01 | 0.134 | 0.181 | 0.258 | 0.351 | 0.470 |
| 10.00 | 0.131 | 0.183 | 0.262 | 0.355 | 0.485 |
| 11.98 | 0.134 | 0.175 | 0.261 | 0.363 | 0.482 |
| 13.97 | 0.135 | 0.180 | 0.263 | 0.352 | 0.483 |
| 16.01 | 0.127 | 0.182 | 0.264 | 0.339 | 0.477 |

The mean squared displacement of K, in Å²:

| Time (ps) | 300 K | 400 K | 500 K | 625 K | 725 K |
| --- | --- | --- | --- | --- | --- |
| 0.05 | 0.045 | 0.059 | 0.077 | 0.094 | 0.111 |
| 0.10 | 0.132 | 0.171 | 0.226 | 0.278 | 0.333 |
| 0.15 | 0.187 | 0.245 | 0.330 | 0.413 | 0.503 |
| 0.26 | 0.186 | 0.253 | 0.346 | 0.456 | 0.572 |
| 0.46 | 0.147 | 0.202 | 0.283 | 0.387 | 0.516 |
| 0.77 | 0.155 | 0.212 | 0.302 | 0.407 | 0.546 |
| 1.33 | 0.151 | 0.199 | 0.289 | 0.391 | 0.524 |
| 2.29 | 0.149 | 0.203 | 0.281 | 0.380 | 0.527 |
| 3.98 | 0.143 | 0.197 | 0.295 | 0.409 | 0.513 |
| 6.02 | 0.151 | 0.201 | 0.301 | 0.397 | 0.542 |
| 8.01 | 0.153 | 0.196 | 0.296 | 0.383 | 0.523 |
| 10.00 | 0.153 | 0.205 | 0.299 | 0.396 | 0.542 |
| 11.98 | 0.152 | 0.187 | 0.285 | 0.396 | 0.525 |
| 13.97 | 0.146 | 0.194 | 0.300 | 0.433 | 0.523 |
| 16.01 | 0.143 | 0.202 | 0.290 | 0.354 | 0.564 |

The mean squared displacement of Ca, in Å²:

| Time (ps) | 300 K | 400 K | 500 K | 625 K | 725 K |
| --- | --- | --- | --- | --- | --- |
| 0.05 | 0.037 | 0.048 | 0.062 | 0.077 | 0.090 |
| 0.10 | 0.073 | 0.099 | 0.129 | 0.163 | 0.196 |
| 0.15 | 0.094 | 0.128 | 0.170 | 0.214 | 0.264 |
| 0.26 | 0.115 | 0.159 | 0.217 | 0.282 | 0.357 |
| 0.46 | 0.109 | 0.151 | 0.213 | 0.292 | 0.393 |
| 0.77 | 0.103 | 0.147 | 0.208 | 0.284 | 0.401 |
| 1.33 | 0.093 | 0.127 | 0.187 | 0.267 | 0.375 |
| 2.29 | 0.097 | 0.138 | 0.195 | 0.266 | 0.393 |
| 3.98 | 0.095 | 0.129 | 0.199 | 0.281 | 0.401 |
| 6.02 | 0.098 | 0.133 | 0.202 | 0.266 | 0.408 |
| 8.01 | 0.098 | 0.132 | 0.194 | 0.271 | 0.386 |
| 10.00 | 0.096 | 0.135 | 0.200 | 0.281 | 0.399 |
| 11.98 | 0.099 | 0.134 | 0.196 | 0.281 | 0.402 |
| 13.97 | 0.098 | 0.137 | 0.200 | 0.278 | 0.402 |
| 16.01 | 0.090 | 0.134 | 0.189 | 0.260 | 0.402 |

The mean squared displacement of Ag, in Å²:

| Time (ps) | 300 K | 400 K | 500 K | 625 K | 725 K |
| --- | --- | --- | --- | --- | --- |
| 0.05 | 0.018 | 0.024 | 0.029 | 0.037 | 0.044 |
| 0.10 | 0.065 | 0.084 | 0.105 | 0.132 | 0.157 |
| 0.15 | 0.127 | 0.166 | 0.207 | 0.262 | 0.317 |
| 0.26 | 0.261 | 0.343 | 0.433 | 0.562 | 0.697 |
| 0.46 | 0.366 | 0.489 | 0.665 | 0.949 | 1.296 |
| 0.77 | 0.217 | 0.318 | 0.540 | 0.903 | 1.545 |
| 1.33 | 0.228 | 0.300 | 0.550 | 0.921 | 1.646 |
| 2.29 | 0.224 | 0.316 | 0.624 | 0.975 | 1.997 |
| 3.98 | 0.240 | 0.321 | 0.705 | 1.121 | 2.346 |
| 6.02 | 0.241 | 0.307 | 0.841 | 1.206 | 2.805 |
| 8.01 | 0.240 | 0.316 | 0.949 | 1.246 | 3.139 |
| 10.00 | 0.237 | 0.326 | 0.965 | 1.280 | 3.321 |
| 11.98 | 0.240 | 0.301 | 1.096 | 1.305 | 3.401 |
| 13.97 | 0.218 | 0.319 | 1.204 | 1.150 | 3.467 |
| 16.01 | 0.232 | 0.346 | 1.312 | 1.146 | 3.611 |

The mean squared displacement of Hg, in Å²:

| Time (ps) | 300 K | 400 K | 500 K | 625 K | 725 K |
| --- | --- | --- | --- | --- | --- |
| 0.05 | 0.010 | 0.013 | 0.016 | 0.021 | 0.024 |
| 0.10 | 0.037 | 0.049 | 0.061 | 0.077 | 0.090 |
| 0.15 | 0.077 | 0.103 | 0.128 | 0.163 | 0.189 |
| 0.26 | 0.183 | 0.245 | 0.305 | 0.386 | 0.446 |
| 0.46 | 0.371 | 0.510 | 0.648 | 0.836 | 0.974 |
| 0.77 | 0.337 | 0.502 | 0.716 | 1.006 | 1.234 |
| 1.33 | 0.146 | 0.174 | 0.347 | 0.579 | 0.814 |
| 2.29 | 0.214 | 0.333 | 0.533 | 0.796 | 0.923 |
| 3.98 | 0.227 | 0.264 | 0.534 | 0.786 | 0.911 |
| 6.02 | 0.244 | 0.342 | 0.570 | 0.708 | 0.942 |
| 8.01 | 0.228 | 0.341 | 0.525 | 0.749 | 0.955 |
| 10.00 | 0.227 | 0.345 | 0.524 | 0.851 | 0.956 |
| 11.98 | 0.247 | 0.324 | 0.489 | 0.779 | 0.946 |
| 13.97 | 0.225 | 0.366 | 0.600 | 0.855 | 0.913 |
| 16.01 | 0.210 | 0.345 | 0.514 | 0.769 | 0.831 |

U is the variance of an atom's position along one direction, for the atoms that kept to one site, with their mean position over each picosecond within 1 Å of it, and B = 8π²U is the thermal factor that diffraction would measure. Their errors are from the scatter among copies of one site, and from how far the run was off its temperature, and are doubled, since the copies don't move independently. The counts and the furthest move compare an atom's mean position in the last picosecond with that in the first, so they leave out vibration and fast turning. D is a sixth of the slope of the mean squared displacement, between a tenth and four tenths of the run. It is resolved if it's over three times its error, from resampling the atoms, and ten atoms went beyond 2 Å, or if it's over twice its error and five went beyond 6 Å. The element then diffuses if two went beyond 6 Å, and otherwise D is an upper limit. Short of that, it changes place if any atom went beyond 2 Å, and strays if over a quarter of its atoms didn't keep to one site. Otherwise it vibrates, off its site if half its atoms ended over 0.5 Å from any.

| T (K) | Element | Atoms | Kept one site | Median from a site (Å) | U (Å²) | B (Å²) | Over 2 Å | Over 6 Å | Furthest (Å) | D (cm²/s) | Verdict |
| --- | --- | --- | --- | --- | --- | --- | --- | --- | --- | --- | --- |
| 300 | Na | 16 | 16 | 0.06 | 0.0386 ± 0.0017 | 3.05 ± 0.13 | 0 | 0 | 0.2 | not resolved | vibrates |
| 300 | Cl | 224 | 224 | 0.05 | 0.0219 ± 0.0008 | 1.73 ± 0.06 | 0 | 0 | 0.2 | not resolved | vibrates |
| 300 | K | 16 | 16 | 0.04 | 0.0249 ± 0.0011 | 1.97 ± 0.08 | 0 | 0 | 0.1 | not resolved | vibrates |
| 300 | Ca | 80 | 80 | 0.04 | 0.0162 ± 0.0006 | 1.28 ± 0.05 | 0 | 0 | 0.1 | not resolved | vibrates |
| 300 | Ag | 24 | 24 | 0.08 | 0.0392 ± 0.0031 | 3.09 ± 0.25 | 0 | 0 | 0.2 | not resolved | vibrates |
| 300 | Hg | 8 | 8 | 0.09 | 0.0387 ± 0.0035 | 3.05 ± 0.28 | 0 | 0 | 0.2 | not resolved | vibrates |
| 400 | Na | 16 | 16 | 0.07 | 0.0533 ± 0.0016 | 4.21 ± 0.13 | 0 | 0 | 0.2 | not resolved | vibrates |
| 400 | Cl | 224 | 224 | 0.07 | 0.0300 ± 0.0003 | 2.37 ± 0.02 | 0 | 0 | 0.3 | not resolved | vibrates |
| 400 | K | 16 | 16 | 0.05 | 0.0340 ± 0.0012 | 2.68 ± 0.09 | 0 | 0 | 0.1 | not resolved | vibrates |
| 400 | Ca | 80 | 80 | 0.06 | 0.0225 ± 0.0002 | 1.78 ± 0.02 | 0 | 0 | 0.2 | not resolved | vibrates |
| 400 | Ag | 24 | 23 | 0.12 | 0.0520 ± 0.0027 | 4.11 ± 0.21 | 0 | 0 | 0.3 | not resolved | vibrates |
| 400 | Hg | 8 | 8 | 0.14 | 0.0548 ± 0.0089 | 4.33 ± 0.70 | 0 | 0 | 0.3 | not resolved | vibrates |
| 500 | Na | 16 | 15 | 0.15 | 0.0740 ± 0.0035 | 5.84 ± 0.28 | 0 | 0 | 0.3 | not resolved | vibrates |
| 500 | Cl | 224 | 222 | 0.09 | 0.0427 ± 0.0011 | 3.37 ± 0.09 | 0 | 0 | 0.9 | not resolved | vibrates |
| 500 | K | 16 | 16 | 0.12 | 0.0487 ± 0.0020 | 3.84 ± 0.16 | 0 | 0 | 0.3 | not resolved | vibrates |
| 500 | Ca | 80 | 80 | 0.09 | 0.0325 ± 0.0010 | 2.56 ± 0.08 | 0 | 0 | 0.3 | not resolved | vibrates |
| 500 | Ag | 24 | 17 | 0.17 | 0.0708 ± 0.0048 | 5.59 ± 0.38 | 0 | 0 | 1.2 | not resolved | strays |
| 500 | Hg | 8 | 8 | 0.12 | 0.0847 ± 0.0165 | 6.69 ± 1.31 | 0 | 0 | 0.4 | not resolved | vibrates |
| 625 | Na | 16 | 9 | 0.18 | 0.1156 ± 0.0087 | 9.12 ± 0.69 | 0 | 0 | 1.6 | not resolved | strays |
| 625 | Cl | 224 | 220 | 0.15 | 0.0575 ± 0.0022 | 4.54 ± 0.17 | 0 | 0 | 1.0 | not resolved | vibrates |
| 625 | K | 16 | 16 | 0.15 | 0.0660 ± 0.0036 | 5.21 ± 0.28 | 0 | 0 | 0.6 | not resolved | vibrates |
| 625 | Ca | 80 | 80 | 0.13 | 0.0453 ± 0.0019 | 3.58 ± 0.15 | 0 | 0 | 0.4 | not resolved | vibrates |
| 625 | Ag | 24 | 14 | 0.28 | 0.1074 ± 0.0091 | 8.48 ± 0.72 | 1 | 0 | 4.4 | not resolved | changes place |
| 625 | Hg | 8 | 7 | 0.24 | 0.1204 ± 0.0170 | 9.51 ± 1.34 | 0 | 0 | 0.8 | not resolved | vibrates |
| 725 | Na | 16 | 10 | 0.30 | 0.1453 ± 0.0115 | 11.47 ± 0.91 | 4 | 0 | 3.9 | not resolved | changes place |
| 725 | Cl | 224 | 214 | 0.22 | 0.0770 ± 0.0014 | 6.08 ± 0.11 | 0 | 0 | 0.6 | not resolved | vibrates |
| 725 | K | 16 | 16 | 0.20 | 0.0879 ± 0.0027 | 6.94 ± 0.21 | 0 | 0 | 0.5 | not resolved | vibrates |
| 725 | Ca | 80 | 75 | 0.19 | 0.0637 ± 0.0021 | 5.03 ± 0.16 | 0 | 0 | 0.7 | not resolved | vibrates |
| 725 | Ag | 24 | 4 | 0.46 | 0.1341 ± 0.0270 | 10.59 ± 2.13 | 7 | 0 | 5.4 | not resolved | changes place |
| 725 | Hg | 8 | 7 | 0.37 | 0.1565 ± 0.0219 | 12.35 ± 1.73 | 0 | 0 | 1.0 | not resolved | vibrates |

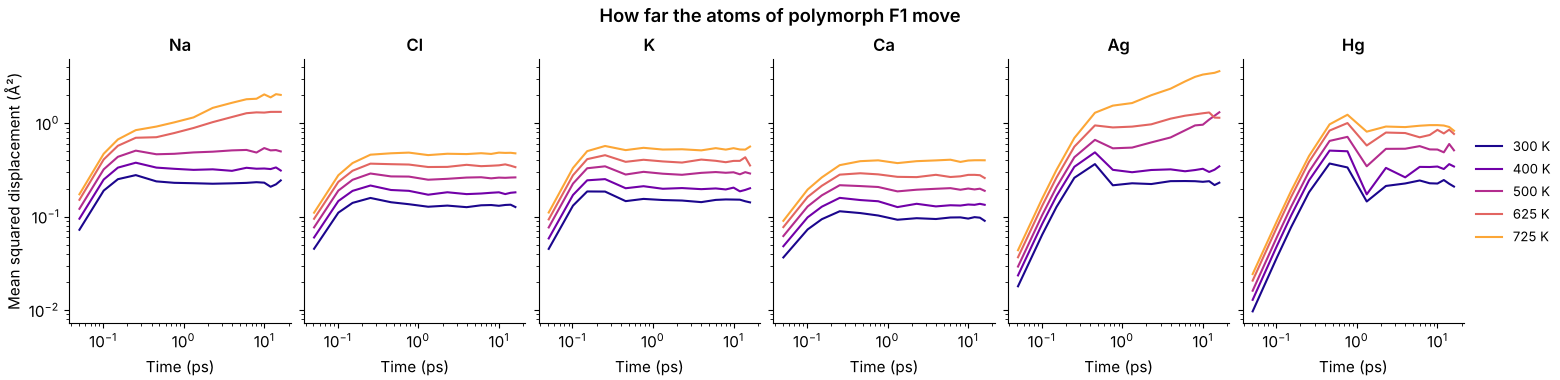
Each element's mean squared displacement against time in polymorph F1, with no defects put in. A level line is bounded motion, such as vibration or a group's turning, and one that keeps rising is hopping, diffusion or the sliding of layers or chains.

### Radial distributions

g(r) is the density of one element's atoms at a distance r from another's, over their mean density. It was gathered in the mean cell in steps of 0.05 Å, and is printed in steps of 0.1 Å from the first that isn't empty.

At 300 K:

| r (Å) | Na–Na | Na–Cl | Na–K | Na–Ca | Na–Ag | Na–Hg | Cl–Cl | Cl–K | Cl–Ca | Cl–Ag | Cl–Hg | K–K | K–Ca | K–Ag | K–Hg | Ca–Ca | Ca–Ag | Ca–Hg | Ag–Ag | Ag–Hg | Hg–Hg |
| --- | --- | --- | --- | --- | --- | --- | --- | --- | --- | --- | --- | --- | --- | --- | --- | --- | --- | --- | --- | --- | --- |
| 2.25 | 0 | 0 | 0 | 0 | 0 | 0 | 0 | 0 | 0 | 0.01 | 0 | 0 | 0 | 0 | 0 | 0 | 0 | 0 | 0 | 0 | 0 |
| 2.35 | 0 | 0.01 | 0 | 0 | 0 | 0 | 0 | 0 | 0 | 0.13 | 0 | 0 | 0 | 0 | 0 | 0 | 0 | 0 | 0 | 0 | 0 |
| 2.45 | 0 | 0.23 | 0 | 0 | 0 | 0 | 0 | 0 | 0.05 | 1.05 | 0 | 0 | 0 | 0 | 0 | 0 | 0 | 0 | 0 | 0 | 0 |
| 2.55 | 0 | 1.43 | 0 | 0 | 0 | 0 | 0 | 0 | 1.42 | 3.80 | 0.16 | 0 | 0 | 0 | 0 | 0 | 0 | 0 | 0 | 0 | 0 |
| 2.65 | 0 | 3.37 | 0 | 0 | 0 | 0 | 0 | 0 | 7.15 | 5.68 | 0.81 | 0 | 0 | 0 | 0 | 0 | 0 | 0 | 0 | 0 | 0 |
| 2.75 | 0 | 5.01 | 0 | 0 | 0 | 0 | 0 | 0.08 | 9.77 | 5.03 | 2.33 | 0 | 0 | 0 | 0 | 0 | 0 | 0 | 0 | 0 | 0 |
| 2.85 | 0 | 4.59 | 0 | 0 | 0 | 0 | 0 | 0.83 | 5.69 | 3.83 | 3.03 | 0 | 0 | 0 | 0 | 0 | 0 | 0 | 0 | 0 | 0 |
| 2.95 | 0 | 3.83 | 0 | 0 | 0 | 0 | 0 | 2.70 | 2.28 | 2.63 | 3.25 | 0 | 0 | 0 | 0 | 0 | 0 | 0 | 0 | 0 | 0 |
| 3.05 | 0 | 2.72 | 0 | 0 | 0 | 0 | 0 | 4.80 | 0.85 | 1.55 | 2.87 | 0 | 0 | 0 | 0 | 0 | 0 | 0 | 0 | 0 | 0 |
| 3.15 | 0 | 1.84 | 0 | 0 | 0 | 0 | 0.02 | 5.43 | 0.32 | 1.06 | 3.08 | 0 | 0 | 0.04 | 0 | 0 | 0 | 0 | 0 | 0 | 0 |
| 3.25 | 0 | 1.28 | 0 | 0 | 0.04 | 0 | 0.11 | 4.59 | 0.15 | 0.63 | 2.91 | 0 | 0 | 0 | 0 | 0 | 0 | 0 | 0 | 0 | 0 |
| 3.35 | 0 | 0.90 | 0 | 0 | 0.04 | 0 | 0.47 | 3.18 | 0.08 | 0.40 | 2.80 | 0 | 0 | 0.14 | 0.11 | 0 | 0.02 | 0 | 0.15 | 0 | 0 |
| 3.45 | 0 | 0.52 | 0 | 0 | 0 | 0 | 1.13 | 2.12 | 0.05 | 0.23 | 1.84 | 0 | 0.01 | 0.31 | 0.10 | 0 | 0.12 | 0 | 0.41 | 0 | 0 |
| 3.55 | 0 | 0.41 | 0.15 | 0.02 | 0.32 | 0 | 2.06 | 1.37 | 0.05 | 0.13 | 1.38 | 0 | 0 | 0.91 | 1.26 | 0 | 0.39 | 0 | 0.78 | 0 | 0 |
| 3.65 | 0 | 0.31 | 0.73 | 0.16 | 0.95 | 0 | 3.00 | 0.72 | 0.05 | 0.07 | 1.05 | 0 | 0.05 | 1.23 | 3.68 | 0.04 | 1.08 | 0 | 1.15 | 0 | 0 |
| 3.75 | 0 | 0.20 | 1.91 | 0.70 | 1.42 | 0 | 3.67 | 0.44 | 0.07 | 0.04 | 0.62 | 0 | 0.30 | 2.44 | 6.62 | 0.19 | 2.25 | 0.05 | 2.48 | 0.06 | 0 |
| 3.85 | 0 | 0.20 | 3.44 | 1.55 | 2.07 | 0 | 3.97 | 0.30 | 0.06 | 0.03 | 0.44 | 0 | 0.78 | 3.53 | 12.32 | 0.80 | 3.34 | 0.17 | 2.46 | 0 | 0 |
| 3.95 | 0 | 0.18 | 5.23 | 3.09 | 2.09 | 0 | 3.52 | 0.29 | 0.06 | 0.03 | 0.26 | 0 | 1.06 | 3.98 | 11.39 | 1.67 | 4.26 | 0.52 | 2.30 | 0.05 | 0 |
| 4.05 | 0 | 0.24 | 6.15 | 3.76 | 1.52 | 0 | 2.84 | 0.25 | 0.06 | 0.05 | 0.25 | 0 | 1.46 | 3.39 | 10.70 | 2.91 | 4.42 | 1.03 | 2.56 | 0.60 | 0 |
| 4.15 | 0 | 0.28 | 4.41 | 3.55 | 1.19 | 0 | 2.05 | 0.32 | 0.06 | 0.10 | 0.18 | 0 | 1.49 | 2.47 | 8.11 | 3.24 | 3.91 | 2.28 | 1.14 | 0.76 | 0 |
| 4.25 | 0.14 | 0.25 | 3.47 | 3.52 | 1.14 | 0 | 1.37 | 0.24 | 0.10 | 0.25 | 0.19 | 0 | 1.62 | 1.88 | 4.14 | 3.11 | 2.40 | 3.90 | 0.45 | 1.90 | 0 |
| 4.35 | 0.51 | 0.34 | 2.11 | 3.07 | 0.86 | 0 | 0.83 | 0.22 | 0.24 | 0.46 | 0.18 | 0 | 2.23 | 1.92 | 2.21 | 2.23 | 1.42 | 4.73 | 0.11 | 2.25 | 0 |
| 4.45 | 0.43 | 0.42 | 1.46 | 2.82 | 1.03 | 0 | 0.48 | 0.21 | 0.49 | 0.72 | 0.31 | 0 | 3.71 | 2.81 | 0.43 | 1.33 | 1.10 | 5.38 | 0.11 | 3.26 | 0 |
| 4.55 | 0.77 | 0.66 | 0.65 | 2.48 | 1.35 | 0 | 0.26 | 0.14 | 0.88 | 1.18 | 0.28 | 0 | 4.24 | 2.65 | 0 | 0.91 | 1.03 | 4.23 | 0.03 | 2.92 | 0 |
| 4.65 | 1.25 | 0.96 | 1.36 | 2.34 | 1.15 | 0 | 0.13 | 0.10 | 1.36 | 1.53 | 0.38 | 0 | 3.50 | 3.64 | 0 | 0.86 | 1.30 | 3.36 | 0 | 2.57 | 0 |
| 4.75 | 1.36 | 1.18 | 1.82 | 1.95 | 0.96 | 0 | 0.10 | 0.11 | 1.68 | 1.73 | 0.37 | 0 | 2.31 | 3.26 | 0 | 0.93 | 1.19 | 2.10 | 0 | 2.69 | 0 |
| 4.85 | 1.82 | 1.33 | 1.80 | 1.49 | 0.92 | 0 | 0.11 | 0.17 | 1.78 | 1.71 | 0.53 | 0 | 1.34 | 2.47 | 0 | 0.94 | 1.48 | 1.54 | 0 | 1.94 | 0 |
| 4.95 | 1.95 | 1.26 | 1.50 | 0.93 | 0.45 | 0 | 0.14 | 0.36 | 1.67 | 1.55 | 0.72 | 0 | 0.79 | 2.19 | 0 | 0.94 | 1.14 | 0.93 | 0 | 2.37 | 0 |
| 5.05 | 2.59 | 1.18 | 1.32 | 0.62 | 0.30 | 0 | 0.21 | 0.61 | 1.36 | 1.28 | 1.00 | 0 | 0.74 | 1.25 | 0 | 0.81 | 0.74 | 0.94 | 0 | 1.51 | 0 |
| 5.15 | 2.31 | 1.08 | 0.83 | 0.45 | 0.32 | 0 | 0.29 | 1.08 | 1.09 | 1.02 | 1.23 | 0 | 0.71 | 0.55 | 0 | 0.62 | 0.63 | 0.65 | 0 | 1.85 | 0 |
| 5.25 | 2.09 | 0.99 | 0.42 | 0.48 | 0.30 | 0 | 0.49 | 1.44 | 0.77 | 0.72 | 1.38 | 0 | 0.73 | 0.56 | 0 | 0.59 | 0.45 | 0.47 | 0.06 | 1.45 | 0 |
| 5.35 | 0.99 | 0.80 | 0.28 | 0.84 | 0.70 | 0 | 0.87 | 1.59 | 0.55 | 0.47 | 1.48 | 0 | 0.51 | 0.21 | 0 | 0.93 | 0.39 | 0.45 | 0.17 | 1.83 | 0 |
| 5.45 | 1.41 | 0.72 | 0.08 | 1.01 | 1.14 | 0 | 1.11 | 1.62 | 0.40 | 0.33 | 1.26 | 0 | 0.68 | 0.15 | 0 | 1.31 | 0.44 | 0.31 | 0.44 | 1.87 | 0 |
| 5.55 | 0.56 | 0.74 | 0.02 | 1.18 | 1.86 | 0 | 1.07 | 1.40 | 0.31 | 0.30 | 0.95 | 0 | 1.18 | 0.05 | 0 | 1.17 | 0.43 | 0.60 | 0.89 | 2.76 | 0 |
| 5.65 | 0.35 | 0.65 | 0 | 1.14 | 2.63 | 0 | 0.88 | 0.97 | 0.28 | 0.39 | 0.69 | 0 | 1.92 | 0.03 | 0 | 0.81 | 0.31 | 0.89 | 1.26 | 2.97 | 0 |
| 5.75 | 0.22 | 0.70 | 0 | 0.92 | 2.76 | 0 | 0.74 | 0.77 | 0.35 | 0.55 | 0.58 | 0 | 2.20 | 0.01 | 0 | 0.44 | 0.24 | 1.00 | 1.27 | 3.24 | 0 |
| 5.85 | 0.11 | 0.82 | 0 | 0.62 | 2.58 | 0 | 0.71 | 0.67 | 0.60 | 0.92 | 0.53 | 0 | 2.16 | 0 | 0.04 | 0.22 | 0.27 | 1.15 | 1.89 | 2.58 | 0 |
| 5.95 | 0.03 | 1.18 | 0.02 | 0.60 | 2.80 | 0 | 0.71 | 0.74 | 1.08 | 1.45 | 0.48 | 0 | 1.77 | 0.01 | 0.21 | 0.25 | 0.38 | 0.80 | 1.91 | 2.31 | 0 |

At 400 K:

| r (Å) | Na–Na | Na–Cl | Na–K | Na–Ca | Na–Ag | Na–Hg | Cl–Cl | Cl–K | Cl–Ca | Cl–Ag | Cl–Hg | K–K | K–Ca | K–Ag | K–Hg | Ca–Ca | Ca–Ag | Ca–Hg | Ag–Ag | Ag–Hg | Hg–Hg |
| --- | --- | --- | --- | --- | --- | --- | --- | --- | --- | --- | --- | --- | --- | --- | --- | --- | --- | --- | --- | --- | --- |
| 2.35 | 0 | 0.04 | 0 | 0 | 0 | 0 | 0 | 0 | 0 | 0.22 | 0 | 0 | 0 | 0 | 0 | 0 | 0 | 0 | 0 | 0 | 0 |
| 2.45 | 0 | 0.47 | 0 | 0 | 0 | 0 | 0 | 0 | 0.14 | 1.51 | 0 | 0 | 0 | 0 | 0 | 0 | 0 | 0 | 0 | 0 | 0 |
| 2.55 | 0 | 1.66 | 0 | 0 | 0 | 0 | 0 | 0 | 2.00 | 3.93 | 0.20 | 0 | 0 | 0 | 0 | 0 | 0 | 0 | 0 | 0 | 0 |
| 2.65 | 0 | 3.75 | 0 | 0 | 0 | 0 | 0 | 0.01 | 6.78 | 5.20 | 1.18 | 0 | 0 | 0 | 0 | 0 | 0 | 0 | 0 | 0 | 0 |
| 2.75 | 0 | 4.61 | 0 | 0 | 0 | 0 | 0 | 0.18 | 8.70 | 4.66 | 2.26 | 0 | 0 | 0 | 0 | 0 | 0 | 0 | 0 | 0 | 0 |
| 2.85 | 0 | 4.39 | 0 | 0 | 0 | 0 | 0 | 1.10 | 5.72 | 3.66 | 2.96 | 0 | 0 | 0 | 0 | 0 | 0 | 0 | 0 | 0 | 0 |
| 2.95 | 0 | 3.46 | 0 | 0 | 0 | 0 | 0 | 2.97 | 2.60 | 2.43 | 2.82 | 0 | 0 | 0 | 0 | 0 | 0 | 0 | 0 | 0 | 0 |
| 3.05 | 0 | 2.46 | 0 | 0 | 0 | 0 | 0 | 4.53 | 1.03 | 1.58 | 3.34 | 0 | 0 | 0 | 0 | 0 | 0 | 0 | 0 | 0 | 0 |
| 3.15 | 0 | 1.82 | 0 | 0 | 0 | 0 | 0.05 | 5.00 | 0.48 | 1.13 | 3.05 | 0 | 0 | 0 | 0 | 0 | 0.01 | 0 | 0.05 | 0 | 0 |
| 3.25 | 0 | 1.27 | 0 | 0 | 0.04 | 0 | 0.19 | 4.06 | 0.23 | 0.79 | 2.78 | 0 | 0 | 0.04 | 0 | 0 | 0.04 | 0 | 0 | 0 | 0 |
| 3.35 | 0 | 0.93 | 0 | 0 | 0.07 | 0 | 0.57 | 3.19 | 0.11 | 0.51 | 2.39 | 0 | 0 | 0.33 | 0.22 | 0 | 0.09 | 0 | 0.24 | 0 | 0 |
| 3.45 | 0 | 0.67 | 0.05 | 0.02 | 0.17 | 0 | 1.22 | 2.19 | 0.08 | 0.28 | 1.79 | 0 | 0.01 | 0.56 | 0.62 | 0 | 0.28 | 0 | 0.32 | 0 | 0 |
| 3.55 | 0 | 0.44 | 0.20 | 0.06 | 0.65 | 0 | 2.06 | 1.50 | 0.06 | 0.16 | 1.28 | 0 | 0.01 | 1.10 | 1.36 | 0 | 0.58 | 0.02 | 0.74 | 0 | 0 |
| 3.65 | 0 | 0.35 | 1.01 | 0.29 | 0.83 | 0 | 3.01 | 0.83 | 0.07 | 0.12 | 1.03 | 0 | 0.09 | 2.01 | 5.75 | 0.05 | 1.24 | 0.02 | 1.89 | 0 | 0 |
| 3.75 | 0 | 0.30 | 2.06 | 0.77 | 1.61 | 0 | 3.48 | 0.61 | 0.04 | 0.09 | 0.81 | 0 | 0.43 | 2.51 | 5.70 | 0.21 | 2.10 | 0.09 | 2.22 | 0 | 0 |
| 3.85 | 0 | 0.27 | 3.11 | 1.71 | 1.97 | 0 | 3.56 | 0.40 | 0.06 | 0.05 | 0.52 | 0 | 0.64 | 2.96 | 8.47 | 0.89 | 3.10 | 0.32 | 1.82 | 0.22 | 0 |
| 3.95 | 0 | 0.25 | 4.67 | 2.61 | 1.90 | 0 | 3.34 | 0.32 | 0.05 | 0.08 | 0.33 | 0 | 1.10 | 3.61 | 9.96 | 1.80 | 3.72 | 0.68 | 2.68 | 0.11 | 0 |
| 4.05 | 0 | 0.24 | 5.73 | 3.63 | 1.75 | 0 | 2.80 | 0.30 | 0.07 | 0.12 | 0.20 | 0 | 1.28 | 2.18 | 10.00 | 2.63 | 4.11 | 1.38 | 1.84 | 0.55 | 0 |
| 4.15 | 0.07 | 0.25 | 4.56 | 3.60 | 1.07 | 0 | 2.13 | 0.25 | 0.08 | 0.17 | 0.26 | 0 | 1.62 | 2.97 | 8.40 | 2.97 | 3.37 | 2.33 | 1.37 | 1.00 | 0 |
| 4.25 | 0.27 | 0.25 | 3.63 | 3.62 | 1.16 | 0 | 1.48 | 0.25 | 0.16 | 0.34 | 0.23 | 0 | 1.71 | 2.18 | 5.67 | 2.76 | 2.63 | 3.67 | 0.46 | 1.41 | 0 |
| 4.35 | 0.39 | 0.37 | 2.71 | 3.02 | 1.07 | 0 | 0.93 | 0.22 | 0.30 | 0.53 | 0.27 | 0 | 2.60 | 2.29 | 2.87 | 2.24 | 1.76 | 4.57 | 0.35 | 2.47 | 0 |
| 4.45 | 0.50 | 0.55 | 1.47 | 2.75 | 0.96 | 0 | 0.60 | 0.19 | 0.53 | 0.79 | 0.30 | 0 | 2.98 | 2.70 | 1.13 | 1.64 | 1.38 | 4.48 | 0.19 | 3.11 | 0 |
| 4.55 | 0.77 | 0.64 | 0.84 | 2.38 | 1.09 | 0 | 0.32 | 0.14 | 0.88 | 1.04 | 0.26 | 0 | 3.75 | 2.84 | 0.30 | 1.19 | 1.20 | 3.99 | 0.03 | 2.75 | 0 |
| 4.65 | 1.14 | 0.89 | 1.03 | 2.32 | 0.97 | 0 | 0.21 | 0.13 | 1.22 | 1.32 | 0.35 | 0 | 3.41 | 3.39 | 0.23 | 0.96 | 1.29 | 3.25 | 0 | 2.66 | 0 |
| 4.75 | 1.58 | 1.21 | 1.78 | 1.84 | 0.93 | 0 | 0.13 | 0.12 | 1.52 | 1.53 | 0.47 | 0 | 2.56 | 2.64 | 0.11 | 0.91 | 1.38 | 2.37 | 0.02 | 2.63 | 0 |
| 4.85 | 1.89 | 1.18 | 1.94 | 1.47 | 0.70 | 0 | 0.12 | 0.24 | 1.68 | 1.62 | 0.60 | 0 | 1.59 | 2.29 | 0.05 | 0.86 | 1.31 | 1.57 | 0 | 1.89 | 0 |
| 4.95 | 1.51 | 1.29 | 1.81 | 0.95 | 0.57 | 0 | 0.16 | 0.39 | 1.57 | 1.49 | 0.69 | 0 | 1.01 | 2.12 | 0 | 0.87 | 1.17 | 1.17 | 0 | 2.09 | 0 |
| 5.05 | 1.74 | 1.13 | 0.92 | 0.73 | 0.50 | 0 | 0.22 | 0.71 | 1.38 | 1.30 | 1.08 | 0 | 0.78 | 1.36 | 0 | 0.84 | 0.82 | 0.92 | 0 | 1.58 | 0 |
| 5.15 | 2.05 | 1.01 | 0.95 | 0.69 | 0.37 | 0 | 0.32 | 1.02 | 1.13 | 1.06 | 1.14 | 0 | 0.68 | 0.85 | 0 | 0.72 | 0.67 | 0.70 | 0 | 1.12 | 0 |
| 5.25 | 1.30 | 0.95 | 0.38 | 0.70 | 0.46 | 0 | 0.50 | 1.26 | 0.83 | 0.76 | 1.29 | 0 | 0.66 | 0.49 | 0 | 0.67 | 0.54 | 0.61 | 0.18 | 1.61 | 0 |
| 5.35 | 1.56 | 0.85 | 0.30 | 0.91 | 1.05 | 0 | 0.83 | 1.55 | 0.62 | 0.54 | 1.24 | 0 | 0.65 | 0.49 | 0 | 0.95 | 0.45 | 0.59 | 0.25 | 2.01 | 0 |
| 5.45 | 1.50 | 0.76 | 0.13 | 1.03 | 1.33 | 0 | 1.04 | 1.48 | 0.48 | 0.45 | 1.14 | 0 | 0.84 | 0.21 | 0 | 1.18 | 0.40 | 0.56 | 0.46 | 1.91 | 0 |
| 5.55 | 0.68 | 0.68 | 0.02 | 0.97 | 1.53 | 0 | 1.03 | 1.35 | 0.36 | 0.34 | 0.98 | 0 | 1.40 | 0.12 | 0 | 1.07 | 0.31 | 0.59 | 1.05 | 2.70 | 0 |
| 5.65 | 0.73 | 0.72 | 0.04 | 1.05 | 1.91 | 0 | 0.85 | 1.09 | 0.34 | 0.48 | 0.83 | 0 | 1.65 | 0.01 | 0 | 0.75 | 0.28 | 0.85 | 1.05 | 2.97 | 0 |
| 5.75 | 0.48 | 0.79 | 0 | 0.81 | 2.62 | 0 | 0.77 | 0.82 | 0.41 | 0.70 | 0.68 | 0.04 | 2.08 | 0.04 | 0.07 | 0.53 | 0.29 | 1.06 | 1.41 | 2.91 | 0 |
| 5.85 | 0.29 | 0.96 | 0.02 | 0.72 | 2.23 | 0.04 | 0.72 | 0.80 | 0.67 | 0.99 | 0.60 | 0.04 | 1.95 | 0.01 | 0.14 | 0.36 | 0.32 | 0.91 | 1.63 | 2.93 | 0 |
| 5.95 | 0.10 | 1.08 | 0.05 | 0.56 | 2.41 | 0 | 0.72 | 0.82 | 1.08 | 1.44 | 0.54 | 0 | 1.67 | 0.02 | 0.14 | 0.30 | 0.36 | 0.74 | 1.41 | 2.46 | 0 |

At 500 K:

| r (Å) | Na–Na | Na–Cl | Na–K | Na–Ca | Na–Ag | Na–Hg | Cl–Cl | Cl–K | Cl–Ca | Cl–Ag | Cl–Hg | K–K | K–Ca | K–Ag | K–Hg | Ca–Ca | Ca–Ag | Ca–Hg | Ag–Ag | Ag–Hg | Hg–Hg |
| --- | --- | --- | --- | --- | --- | --- | --- | --- | --- | --- | --- | --- | --- | --- | --- | --- | --- | --- | --- | --- | --- |
| 2.15 | 0 | 0 | 0 | 0 | 0 | 0 | 0 | 0 | 0 | 0 | 0.02 | 0 | 0 | 0 | 0 | 0 | 0 | 0 | 0 | 0 | 0 |
| 2.25 | 0 | 0 | 0 | 0 | 0 | 0 | 0 | 0 | 0 | 0.05 | 0.09 | 0 | 0 | 0 | 0 | 0 | 0 | 0 | 0 | 0 | 0 |
| 2.35 | 0 | 0.10 | 0 | 0 | 0 | 0 | 0 | 0 | 0.01 | 0.61 | 0.48 | 0 | 0 | 0 | 0 | 0 | 0 | 0 | 0 | 0 | 0 |
| 2.45 | 0 | 0.59 | 0 | 0 | 0 | 0 | 0 | 0 | 0.30 | 2.14 | 0.70 | 0 | 0 | 0 | 0 | 0 | 0 | 0 | 0 | 0 | 0 |
| 2.55 | 0 | 1.85 | 0 | 0 | 0 | 0 | 0 | 0 | 2.46 | 4.10 | 0.76 | 0 | 0 | 0 | 0 | 0 | 0 | 0 | 0 | 0 | 0 |
| 2.65 | 0 | 3.38 | 0 | 0 | 0 | 0 | 0 | 0.04 | 6.56 | 4.38 | 1.21 | 0 | 0 | 0 | 0 | 0 | 0 | 0 | 0 | 0.24 | 0 |
| 2.75 | 0 | 4.54 | 0 | 0 | 0 | 0 | 0 | 0.37 | 7.81 | 4.07 | 2.02 | 0 | 0 | 0 | 0 | 0 | 0 | 0 | 0 | 0.11 | 0 |
| 2.85 | 0 | 3.98 | 0 | 0 | 0 | 0 | 0 | 1.29 | 5.51 | 3.05 | 2.24 | 0 | 0 | 0 | 0 | 0 | 0 | 0 | 0 | 0 | 0 |
| 2.95 | 0 | 3.19 | 0 | 0 | 0 | 0 | 0 | 2.92 | 2.81 | 2.24 | 2.49 | 0 | 0 | 0.05 | 0 | 0 | 0 | 0 | 0 | 0.57 | 0 |
| 3.05 | 0 | 2.44 | 0 | 0 | 0 | 0 | 0.02 | 4.02 | 1.29 | 1.74 | 2.44 | 0 | 0 | 0 | 0.26 | 0 | 0.01 | 0 | 0.06 | 0.18 | 0 |
| 3.15 | 0 | 1.98 | 0 | 0 | 0 | 0 | 0.10 | 4.58 | 0.60 | 1.21 | 2.66 | 0 | 0 | 0 | 0.12 | 0 | 0.02 | 0 | 0.05 | 0.09 | 0 |
| 3.25 | 0 | 1.31 | 0 | 0 | 0 | 0 | 0.28 | 3.83 | 0.29 | 0.81 | 2.34 | 0 | 0 | 0.12 | 0.24 | 0 | 0.05 | 0 | 0.10 | 0 | 0 |
| 3.35 | 0 | 1.02 | 0.22 | 0 | 0.11 | 0 | 0.71 | 3.21 | 0.18 | 0.54 | 2.14 | 0 | 0.01 | 0.26 | 0.45 | 0 | 0.19 | 0 | 0.59 | 0.07 | 0 |
| 3.45 | 0 | 0.63 | 0.16 | 0.02 | 0.28 | 0 | 1.42 | 2.15 | 0.13 | 0.42 | 1.82 | 0 | 0.05 | 0.84 | 1.68 | 0.01 | 0.52 | 0.08 | 0.69 | 0 | 0 |
| 3.55 | 0 | 0.52 | 0.54 | 0.18 | 0.30 | 0 | 2.14 | 1.47 | 0.09 | 0.31 | 1.55 | 0 | 0.06 | 1.21 | 3.55 | 0.01 | 0.74 | 0.12 | 0.88 | 0.07 | 0 |
| 3.65 | 0 | 0.51 | 1.40 | 0.40 | 0.81 | 0 | 2.79 | 1.08 | 0.07 | 0.22 | 1.20 | 0 | 0.27 | 1.99 | 5.60 | 0.10 | 1.34 | 0.15 | 1.21 | 0.13 | 0 |
| 3.75 | 0 | 0.36 | 2.04 | 1.02 | 1.18 | 0 | 3.19 | 0.81 | 0.06 | 0.20 | 0.88 | 0 | 0.32 | 2.80 | 4.96 | 0.33 | 2.18 | 0.28 | 1.42 | 0.36 | 0 |
| 3.85 | 0 | 0.30 | 3.20 | 1.67 | 1.59 | 0 | 3.28 | 0.55 | 0.05 | 0.18 | 0.75 | 0 | 0.83 | 2.50 | 6.79 | 0.86 | 2.83 | 0.62 | 1.23 | 0.62 | 0 |
| 3.95 | 0 | 0.37 | 3.47 | 2.70 | 1.38 | 0 | 3.06 | 0.44 | 0.07 | 0.19 | 0.71 | 0 | 0.93 | 2.72 | 8.71 | 1.69 | 3.31 | 1.10 | 1.70 | 0.53 | 0 |
| 4.05 | 0 | 0.32 | 4.41 | 3.07 | 1.55 | 0 | 2.68 | 0.35 | 0.10 | 0.22 | 0.36 | 0 | 1.25 | 3.17 | 9.27 | 2.40 | 3.31 | 1.79 | 1.35 | 0.66 | 0 |
| 4.15 | 0.07 | 0.31 | 3.95 | 3.03 | 1.52 | 0 | 2.10 | 0.26 | 0.14 | 0.30 | 0.36 | 0 | 1.40 | 2.66 | 6.38 | 2.88 | 3.10 | 2.52 | 1.58 | 1.01 | 0 |
| 4.25 | 0.07 | 0.38 | 3.42 | 3.18 | 1.45 | 0 | 1.58 | 0.27 | 0.22 | 0.40 | 0.32 | 0 | 1.83 | 2.46 | 4.29 | 2.62 | 2.70 | 3.54 | 0.95 | 1.70 | 0 |
| 4.35 | 0.27 | 0.43 | 2.61 | 3.21 | 1.25 | 0 | 1.09 | 0.18 | 0.38 | 0.57 | 0.31 | 0 | 2.45 | 2.72 | 4.10 | 2.44 | 2.22 | 3.31 | 0.70 | 1.49 | 0 |
| 4.45 | 0.57 | 0.55 | 2.46 | 3.01 | 1.30 | 0 | 0.70 | 0.17 | 0.57 | 0.81 | 0.29 | 0 | 2.78 | 2.81 | 2.84 | 1.74 | 1.67 | 3.89 | 0.34 | 1.84 | 0 |
| 4.55 | 0.60 | 0.69 | 1.26 | 2.45 | 1.13 | 0 | 0.45 | 0.19 | 0.85 | 1.00 | 0.36 | 0 | 3.05 | 2.23 | 1.33 | 1.25 | 1.35 | 3.33 | 0.24 | 2.36 | 0 |
| 4.65 | 1.03 | 0.84 | 1.09 | 2.30 | 0.94 | 0 | 0.30 | 0.16 | 1.11 | 1.20 | 0.42 | 0 | 3.02 | 2.94 | 0.58 | 0.99 | 1.32 | 2.87 | 0.08 | 1.77 | 0 |
| 4.75 | 1.54 | 1.00 | 1.82 | 1.70 | 1.12 | 0 | 0.22 | 0.22 | 1.36 | 1.36 | 0.48 | 0 | 2.68 | 2.52 | 0.17 | 0.91 | 1.18 | 2.20 | 0.15 | 1.91 | 0 |
| 4.85 | 1.69 | 1.05 | 1.19 | 1.56 | 0.72 | 0.05 | 0.18 | 0.29 | 1.45 | 1.35 | 0.59 | 0 | 1.84 | 2.23 | 0 | 0.87 | 1.27 | 1.88 | 0.14 | 2.09 | 0 |
| 4.95 | 1.93 | 1.11 | 1.32 | 1.26 | 0.71 | 0.05 | 0.18 | 0.43 | 1.44 | 1.32 | 0.84 | 0 | 1.36 | 1.61 | 0.05 | 0.74 | 1.04 | 1.46 | 0.04 | 1.90 | 0 |
| 5.05 | 1.57 | 1.09 | 1.20 | 0.87 | 0.73 | 0 | 0.24 | 0.63 | 1.32 | 1.23 | 0.90 | 0 | 1.03 | 1.22 | 0.10 | 0.79 | 0.92 | 1.15 | 0.04 | 1.86 | 0 |
| 5.15 | 1.41 | 1.05 | 0.94 | 0.76 | 0.53 | 0 | 0.34 | 0.90 | 1.15 | 1.04 | 1.14 | 0 | 0.66 | 0.97 | 0 | 0.77 | 0.67 | 0.76 | 0.10 | 2.04 | 0 |
| 5.25 | 1.49 | 0.99 | 1.04 | 0.84 | 0.78 | 0 | 0.55 | 1.10 | 0.96 | 0.87 | 1.11 | 0 | 0.75 | 0.68 | 0 | 0.78 | 0.73 | 0.79 | 0.18 | 1.99 | 0 |
| 5.35 | 1.22 | 0.87 | 0.65 | 0.99 | 0.94 | 0 | 0.78 | 1.26 | 0.73 | 0.71 | 1.18 | 0 | 0.81 | 0.55 | 0 | 0.98 | 0.59 | 0.59 | 0.48 | 1.51 | 0 |
| 5.45 | 1.18 | 0.84 | 0.19 | 0.98 | 1.08 | 0.04 | 0.95 | 1.30 | 0.55 | 0.56 | 1.02 | 0 | 1.10 | 0.36 | 0.04 | 1.07 | 0.53 | 0.73 | 0.50 | 2.43 | 0 |
| 5.55 | 1.05 | 0.74 | 0.20 | 0.91 | 1.74 | 0 | 0.96 | 1.30 | 0.44 | 0.58 | 0.96 | 0 | 1.36 | 0.28 | 0 | 1.02 | 0.39 | 0.77 | 0.86 | 3.16 | 0 |
| 5.65 | 0.47 | 0.79 | 0.12 | 1.02 | 2.16 | 0.04 | 0.85 | 1.21 | 0.43 | 0.68 | 0.92 | 0 | 1.70 | 0.18 | 0.04 | 0.80 | 0.40 | 0.78 | 0.96 | 2.94 | 0 |
| 5.75 | 0.68 | 0.81 | 0.11 | 0.90 | 2.06 | 0 | 0.78 | 1.07 | 0.55 | 0.77 | 0.78 | 0 | 1.95 | 0.14 | 0.19 | 0.56 | 0.41 | 0.78 | 1.00 | 2.99 | 0 |
| 5.85 | 0.58 | 0.97 | 0.07 | 0.81 | 2.25 | 0.18 | 0.69 | 0.96 | 0.75 | 1.02 | 0.68 | 0.04 | 1.83 | 0.06 | 0.29 | 0.37 | 0.32 | 0.77 | 1.30 | 2.21 | 0 |
| 5.95 | 0.32 | 1.21 | 0.05 | 0.64 | 1.72 | 0.18 | 0.69 | 1.04 | 1.11 | 1.35 | 0.68 | 0.14 | 1.55 | 0.05 | 0.53 | 0.36 | 0.45 | 0.71 | 1.25 | 2.14 | 0 |

At 625 K:

| r (Å) | Na–Na | Na–Cl | Na–K | Na–Ca | Na–Ag | Na–Hg | Cl–Cl | Cl–K | Cl–Ca | Cl–Ag | Cl–Hg | K–K | K–Ca | K–Ag | K–Hg | Ca–Ca | Ca–Ag | Ca–Hg | Ag–Ag | Ag–Hg | Hg–Hg |
| --- | --- | --- | --- | --- | --- | --- | --- | --- | --- | --- | --- | --- | --- | --- | --- | --- | --- | --- | --- | --- | --- |
| 2.25 | 0 | 0.02 | 0 | 0 | 0 | 0 | 0 | 0 | 0 | 0.12 | 0.35 | 0 | 0 | 0 | 0 | 0 | 0 | 0 | 0 | 0 | 0 |
| 2.35 | 0 | 0.14 | 0 | 0 | 0 | 0 | 0 | 0 | 0.03 | 0.97 | 1.10 | 0 | 0 | 0 | 0 | 0 | 0 | 0 | 0 | 0 | 0 |
| 2.45 | 0 | 0.79 | 0 | 0 | 0 | 0 | 0 | 0 | 0.51 | 2.38 | 1.28 | 0 | 0 | 0 | 0 | 0 | 0 | 0 | 0 | 0 | 0 |
| 2.55 | 0 | 2.09 | 0 | 0 | 0 | 0 | 0 | 0.01 | 2.77 | 4.08 | 0.93 | 0 | 0 | 0 | 0 | 0 | 0 | 0 | 0 | 0.38 | 0 |
| 2.65 | 0 | 3.16 | 0 | 0 | 0 | 0 | 0 | 0.12 | 6.17 | 4.14 | 1.08 | 0 | 0 | 0 | 0 | 0 | 0 | 0 | 0.08 | 0.96 | 0 |
| 2.75 | 0 | 3.87 | 0 | 0 | 0 | 0 | 0 | 0.45 | 7.13 | 3.45 | 1.64 | 0 | 0 | 0 | 0 | 0 | 0 | 0 | 0 | 0.89 | 0 |
| 2.85 | 0 | 3.72 | 0 | 0 | 0 | 0 | 0 | 1.48 | 5.30 | 2.69 | 2.02 | 0 | 0 | 0 | 0 | 0 | 0 | 0 | 0.35 | 1.05 | 0 |
| 2.95 | 0 | 3.09 | 0 | 0 | 0 | 0 | 0.01 | 2.90 | 2.98 | 2.07 | 2.05 | 0 | 0 | 0 | 0 | 0 | 0.01 | 0 | 0.06 | 0.68 | 0 |
| 3.05 | 0 | 2.40 | 0 | 0 | 0.04 | 0 | 0.04 | 3.91 | 1.52 | 1.51 | 2.07 | 0 | 0 | 0.09 | 0 | 0 | 0.01 | 0 | 0.36 | 0.28 | 0 |
| 3.15 | 0 | 1.90 | 0.06 | 0 | 0 | 0 | 0.17 | 3.88 | 0.81 | 1.11 | 2.06 | 0 | 0 | 0.13 | 0.26 | 0 | 0.08 | 0.03 | 0.28 | 0.42 | 0 |
| 3.25 | 0 | 1.53 | 0.06 | 0.01 | 0 | 0 | 0.40 | 3.62 | 0.40 | 0.85 | 2.28 | 0 | 0 | 0.52 | 0.36 | 0 | 0.18 | 0.02 | 0.21 | 0.16 | 0 |
| 3.35 | 0 | 1.16 | 0.11 | 0.01 | 0.08 | 0 | 0.88 | 3.06 | 0.25 | 0.68 | 1.85 | 0 | 0.02 | 0.60 | 1.36 | 0 | 0.33 | 0.07 | 0.05 | 0.15 | 0 |
| 3.45 | 0 | 0.79 | 0.42 | 0.06 | 0.18 | 0 | 1.45 | 2.12 | 0.16 | 0.58 | 1.66 | 0 | 0 | 0.60 | 2.11 | 0 | 0.55 | 0.09 | 0.47 | 0.21 | 0 |
| 3.55 | 0 | 0.71 | 0.75 | 0.21 | 0.33 | 0 | 2.10 | 1.64 | 0.12 | 0.46 | 1.57 | 0 | 0.09 | 1.34 | 3.60 | 0.03 | 0.91 | 0.18 | 0.98 | 0.27 | 0 |
| 3.65 | 0 | 0.58 | 1.19 | 0.55 | 1.04 | 0 | 2.63 | 1.44 | 0.10 | 0.37 | 1.21 | 0 | 0.22 | 1.65 | 5.23 | 0.13 | 1.35 | 0.27 | 0.55 | 0.19 | 0 |
| 3.75 | 0 | 0.47 | 1.53 | 1.04 | 0.81 | 0 | 2.95 | 0.91 | 0.08 | 0.33 | 1.20 | 0 | 0.36 | 2.19 | 5.49 | 0.40 | 1.68 | 0.56 | 1.17 | 0.36 | 0 |
| 3.85 | 0 | 0.38 | 2.94 | 1.62 | 1.28 | 0 | 3.00 | 0.61 | 0.09 | 0.36 | 0.85 | 0 | 0.50 | 2.41 | 6.31 | 0.90 | 2.50 | 0.84 | 1.60 | 0.51 | 0 |
| 3.95 | 0.24 | 0.35 | 3.45 | 2.30 | 1.32 | 0 | 2.86 | 0.47 | 0.09 | 0.33 | 0.61 | 0 | 0.91 | 2.70 | 6.74 | 1.58 | 2.71 | 1.54 | 1.40 | 0.43 | 0 |
| 4.05 | 0.31 | 0.37 | 4.52 | 2.91 | 1.42 | 0 | 2.55 | 0.33 | 0.11 | 0.35 | 0.57 | 0 | 1.16 | 2.50 | 7.48 | 2.31 | 2.91 | 1.59 | 1.20 | 0.93 | 0 |
| 4.15 | 0.15 | 0.38 | 3.16 | 3.13 | 1.72 | 0 | 2.03 | 0.29 | 0.18 | 0.41 | 0.61 | 0 | 1.62 | 2.43 | 5.82 | 2.62 | 2.85 | 2.37 | 1.08 | 1.32 | 0 |
| 4.25 | 0.35 | 0.51 | 3.82 | 3.04 | 1.42 | 0 | 1.62 | 0.29 | 0.27 | 0.51 | 0.37 | 0 | 1.73 | 2.73 | 5.67 | 2.55 | 2.75 | 2.80 | 0.78 | 1.45 | 0 |
| 4.35 | 0.80 | 0.55 | 2.54 | 3.18 | 1.60 | 0 | 1.21 | 0.19 | 0.39 | 0.60 | 0.39 | 0 | 2.48 | 2.63 | 4.68 | 2.36 | 2.31 | 3.30 | 0.50 | 1.20 | 0 |
| 4.45 | 0.57 | 0.56 | 2.68 | 2.71 | 1.74 | 0 | 0.88 | 0.21 | 0.59 | 0.83 | 0.44 | 0 | 2.76 | 2.24 | 2.57 | 1.76 | 2.07 | 2.85 | 0.45 | 1.20 | 0 |
| 4.55 | 0.91 | 0.64 | 1.74 | 2.33 | 1.56 | 0 | 0.62 | 0.19 | 0.79 | 0.90 | 0.45 | 0 | 3.05 | 2.28 | 1.84 | 1.50 | 1.74 | 3.04 | 0.33 | 1.96 | 0 |
| 4.65 | 0.88 | 0.76 | 1.38 | 2.17 | 1.21 | 0.06 | 0.44 | 0.21 | 1.01 | 1.08 | 0.50 | 0 | 2.77 | 2.79 | 0.93 | 1.07 | 1.47 | 2.46 | 0.18 | 1.68 | 0 |
| 4.75 | 1.23 | 0.83 | 1.18 | 1.96 | 0.99 | 0.06 | 0.32 | 0.26 | 1.19 | 1.19 | 0.59 | 0 | 2.62 | 2.06 | 0.68 | 0.97 | 1.34 | 2.35 | 0.37 | 1.91 | 0 |
| 4.85 | 1.40 | 0.95 | 1.21 | 1.61 | 0.98 | 0.05 | 0.26 | 0.35 | 1.34 | 1.11 | 0.64 | 0 | 1.87 | 2.03 | 0.27 | 0.83 | 1.19 | 2.20 | 0.26 | 1.62 | 0 |
| 4.95 | 1.08 | 1.01 | 1.01 | 1.42 | 0.88 | 0.21 | 0.24 | 0.48 | 1.35 | 1.20 | 0.80 | 0 | 1.37 | 1.67 | 0.26 | 0.93 | 1.05 | 1.69 | 0.25 | 1.65 | 0 |
| 5.05 | 1.24 | 1.01 | 1.02 | 1.30 | 0.86 | 0.10 | 0.29 | 0.61 | 1.21 | 1.12 | 0.90 | 0 | 1.12 | 1.29 | 0.05 | 0.79 | 0.96 | 1.36 | 0.18 | 1.52 | 0 |
| 5.15 | 1.48 | 0.97 | 1.05 | 1.01 | 0.99 | 0.05 | 0.36 | 0.85 | 1.13 | 0.98 | 0.88 | 0 | 1.01 | 1.26 | 0.10 | 0.78 | 0.93 | 1.12 | 0.23 | 1.60 | 0 |
| 5.25 | 1.33 | 1.01 | 0.92 | 0.97 | 0.84 | 0.09 | 0.55 | 0.97 | 0.96 | 0.93 | 0.99 | 0 | 0.72 | 0.92 | 0 | 0.85 | 0.78 | 0.81 | 0.37 | 1.77 | 0 |
| 5.35 | 1.15 | 0.94 | 0.71 | 0.94 | 1.30 | 0.04 | 0.73 | 1.17 | 0.81 | 0.86 | 1.01 | 0 | 1.01 | 0.63 | 0 | 0.93 | 0.62 | 0.77 | 0.39 | 2.39 | 0 |
| 5.45 | 1.07 | 0.81 | 0.43 | 0.90 | 1.23 | 0.04 | 0.88 | 1.24 | 0.68 | 0.82 | 0.96 | 0 | 1.11 | 0.64 | 0 | 0.90 | 0.59 | 0.64 | 0.53 | 2.22 | 0 |
| 5.55 | 0.86 | 0.83 | 0.31 | 0.96 | 1.36 | 0.04 | 0.90 | 1.27 | 0.60 | 0.78 | 0.94 | 0 | 1.33 | 0.33 | 0.16 | 0.92 | 0.58 | 0.54 | 0.68 | 1.97 | 0 |
| 5.65 | 0.48 | 0.88 | 0.22 | 0.94 | 1.55 | 0.28 | 0.83 | 1.15 | 0.55 | 0.83 | 0.95 | 0.04 | 1.68 | 0.30 | 0.04 | 0.77 | 0.49 | 0.71 | 0.91 | 2.49 | 0 |
| 5.75 | 0.57 | 0.85 | 0.29 | 0.81 | 1.66 | 0.23 | 0.77 | 1.17 | 0.64 | 0.93 | 0.77 | 0.08 | 1.76 | 0.25 | 0.15 | 0.58 | 0.51 | 0.77 | 1.02 | 1.94 | 0 |
| 5.85 | 0.33 | 0.99 | 0.13 | 0.77 | 1.53 | 0.22 | 0.73 | 1.02 | 0.81 | 1.08 | 0.79 | 0.04 | 1.62 | 0.14 | 0.48 | 0.50 | 0.45 | 0.69 | 1.20 | 1.70 | 0 |
| 5.95 | 0.36 | 1.13 | 0.25 | 0.70 | 1.67 | 0.25 | 0.69 | 1.08 | 1.11 | 1.27 | 0.89 | 0.21 | 1.29 | 0.14 | 0.57 | 0.48 | 0.54 | 0.64 | 1.03 | 1.53 | 0 |

At 725 K:

| r (Å) | Na–Na | Na–Cl | Na–K | Na–Ca | Na–Ag | Na–Hg | Cl–Cl | Cl–K | Cl–Ca | Cl–Ag | Cl–Hg | K–K | K–Ca | K–Ag | K–Hg | Ca–Ca | Ca–Ag | Ca–Hg | Ag–Ag | Ag–Hg | Hg–Hg |
| --- | --- | --- | --- | --- | --- | --- | --- | --- | --- | --- | --- | --- | --- | --- | --- | --- | --- | --- | --- | --- | --- |
| 2.15 | 0 | 0 | 0 | 0 | 0 | 0 | 0 | 0 | 0 | 0.01 | 0.02 | 0 | 0 | 0 | 0 | 0 | 0 | 0 | 0 | 0 | 0 |
| 2.25 | 0 | 0.04 | 0 | 0 | 0 | 0 | 0 | 0 | 0 | 0.19 | 0.72 | 0 | 0 | 0 | 0 | 0 | 0 | 0 | 0 | 0 | 0 |
| 2.35 | 0 | 0.16 | 0 | 0 | 0 | 0 | 0 | 0 | 0.04 | 1.19 | 1.74 | 0 | 0 | 0 | 0 | 0 | 0 | 0 | 0 | 0 | 0 |
| 2.45 | 0 | 1.05 | 0 | 0 | 0 | 0 | 0 | 0 | 0.66 | 2.69 | 1.57 | 0 | 0 | 0 | 0 | 0 | 0 | 0 | 0 | 0 | 0 |
| 2.55 | 0 | 2.21 | 0 | 0 | 0 | 0 | 0 | 0.02 | 3.19 | 3.92 | 1.47 | 0 | 0 | 0 | 0 | 0 | 0 | 0 | 0 | 1.31 | 0 |
| 2.65 | 0 | 3.23 | 0 | 0 | 0 | 0 | 0 | 0.15 | 6.01 | 3.69 | 1.19 | 0 | 0 | 0 | 0 | 0 | 0 | 0 | 0 | 1.47 | 0 |
| 2.75 | 0 | 3.72 | 0 | 0 | 0 | 0 | 0 | 0.56 | 6.63 | 3.24 | 1.40 | 0 | 0 | 0 | 0 | 0 | 0 | 0 | 0 | 2.49 | 0 |
| 2.85 | 0 | 3.26 | 0 | 0 | 0 | 0 | 0 | 1.65 | 5.09 | 2.44 | 1.35 | 0 | 0 | 0 | 0 | 0 | 0 | 0 | 0.21 | 1.48 | 0 |
| 2.95 | 0 | 2.90 | 0 | 0 | 0.05 | 0 | 0.01 | 2.82 | 2.93 | 1.86 | 1.46 | 0 | 0 | 0.10 | 0.15 | 0 | 0.01 | 0 | 0.33 | 0.98 | 0 |
| 3.05 | 0 | 2.07 | 0 | 0 | 0.09 | 0 | 0.08 | 3.43 | 1.64 | 1.36 | 1.56 | 0 | 0 | 0.05 | 0.28 | 0 | 0.05 | 0 | 0.06 | 0.56 | 0 |
| 3.15 | 0 | 1.84 | 0 | 0 | 0.09 | 0 | 0.20 | 3.73 | 0.91 | 1.09 | 1.71 | 0 | 0 | 0.30 | 0 | 0 | 0.12 | 0.05 | 0.18 | 0.70 | 0 |
| 3.25 | 0 | 1.52 | 0.06 | 0.02 | 0.04 | 0 | 0.50 | 3.38 | 0.53 | 0.91 | 1.60 | 0 | 0 | 0.36 | 1.46 | 0 | 0.24 | 0.07 | 0.32 | 0.24 | 0 |
| 3.35 | 0 | 1.12 | 0.17 | 0.06 | 0.15 | 0 | 0.95 | 2.82 | 0.30 | 0.76 | 2.08 | 0 | 0.01 | 0.65 | 2.98 | 0 | 0.40 | 0.14 | 0.31 | 0.08 | 0 |
| 3.45 | 0 | 0.84 | 0.43 | 0.17 | 0.46 | 0 | 1.52 | 2.31 | 0.20 | 0.64 | 1.57 | 0 | 0.05 | 0.90 | 2.04 | 0.01 | 0.67 | 0.26 | 0.48 | 0.29 | 0 |
| 3.55 | 0 | 0.75 | 0.86 | 0.34 | 0.31 | 0 | 2.07 | 1.78 | 0.16 | 0.52 | 1.51 | 0 | 0.09 | 1.53 | 2.94 | 0.07 | 1.00 | 0.33 | 0.68 | 0.14 | 0 |
| 3.65 | 0 | 0.68 | 1.55 | 0.75 | 0.77 | 0 | 2.58 | 1.43 | 0.12 | 0.49 | 1.36 | 0 | 0.23 | 1.83 | 4.73 | 0.27 | 1.27 | 0.63 | 0.98 | 0.19 | 0 |
| 3.75 | 0 | 0.57 | 2.56 | 1.08 | 0.85 | 0 | 2.77 | 0.90 | 0.12 | 0.46 | 1.15 | 0 | 0.30 | 2.13 | 4.49 | 0.42 | 1.79 | 0.62 | 0.69 | 0.55 | 0 |
| 3.85 | 0 | 0.57 | 2.77 | 1.59 | 1.29 | 0 | 2.77 | 0.72 | 0.13 | 0.47 | 0.93 | 0 | 0.58 | 2.77 | 5.44 | 1.03 | 2.09 | 1.00 | 0.96 | 0.29 | 0 |
| 3.95 | 0 | 0.51 | 3.24 | 2.12 | 1.37 | 0 | 2.67 | 0.62 | 0.12 | 0.43 | 0.82 | 0 | 0.84 | 2.06 | 5.35 | 1.42 | 2.47 | 1.58 | 0.84 | 0.71 | 0 |
| 4.05 | 0.23 | 0.44 | 3.20 | 2.57 | 1.57 | 0 | 2.41 | 0.41 | 0.17 | 0.44 | 0.84 | 0 | 1.03 | 2.69 | 5.71 | 2.31 | 2.61 | 1.83 | 0.63 | 0.63 | 0 |
| 4.15 | 0.15 | 0.47 | 3.72 | 2.62 | 1.84 | 0 | 2.00 | 0.39 | 0.25 | 0.47 | 0.67 | 0 | 1.33 | 2.41 | 6.26 | 2.50 | 2.87 | 2.22 | 0.56 | 1.00 | 0 |
| 4.25 | 0.28 | 0.50 | 2.91 | 3.16 | 1.74 | 0 | 1.61 | 0.30 | 0.32 | 0.59 | 0.54 | 0 | 1.93 | 2.33 | 5.33 | 2.34 | 2.50 | 2.26 | 0.76 | 0.85 | 0 |
| 4.35 | 0.47 | 0.49 | 2.62 | 2.52 | 1.85 | 0 | 1.29 | 0.25 | 0.43 | 0.69 | 0.49 | 0 | 1.95 | 2.13 | 4.35 | 2.14 | 2.30 | 2.58 | 0.51 | 0.86 | 0 |
| 4.45 | 0.52 | 0.62 | 2.08 | 2.86 | 1.64 | 0 | 0.99 | 0.25 | 0.57 | 0.79 | 0.61 | 0 | 2.26 | 2.14 | 3.70 | 1.74 | 2.01 | 2.81 | 0.52 | 0.95 | 0 |
| 4.55 | 1.18 | 0.68 | 1.87 | 2.48 | 1.86 | 0.06 | 0.73 | 0.23 | 0.74 | 0.83 | 0.57 | 0 | 2.42 | 2.42 | 3.05 | 1.62 | 1.70 | 2.44 | 0.47 | 1.36 | 0 |
| 4.65 | 0.60 | 0.81 | 1.60 | 2.15 | 0.91 | 0 | 0.56 | 0.26 | 0.92 | 0.93 | 0.58 | 0 | 2.70 | 1.74 | 1.55 | 1.34 | 1.53 | 2.08 | 0.47 | 1.19 | 0 |
| 4.75 | 1.02 | 0.80 | 1.40 | 2.06 | 1.29 | 0.06 | 0.40 | 0.30 | 1.04 | 1.07 | 0.58 | 0 | 2.36 | 1.96 | 0.85 | 0.92 | 1.40 | 2.39 | 0.48 | 1.21 | 0 |
| 4.85 | 1.04 | 0.95 | 1.42 | 1.59 | 1.11 | 0 | 0.32 | 0.32 | 1.21 | 1.05 | 0.67 | 0 | 2.12 | 1.75 | 0.49 | 0.87 | 1.27 | 1.98 | 0.17 | 1.24 | 0 |
| 4.95 | 0.84 | 0.93 | 0.94 | 1.51 | 1.08 | 0.11 | 0.31 | 0.44 | 1.19 | 1.09 | 0.82 | 0 | 1.86 | 1.66 | 0.42 | 0.89 | 1.26 | 1.86 | 0.30 | 1.12 | 0 |
| 5.05 | 1.16 | 1.05 | 0.88 | 1.34 | 0.97 | 0 | 0.33 | 0.49 | 1.17 | 1.09 | 0.83 | 0 | 1.33 | 1.38 | 0.30 | 0.81 | 1.08 | 1.30 | 0.31 | 1.14 | 0 |
| 5.15 | 1.02 | 1.00 | 1.09 | 1.24 | 1.10 | 0.10 | 0.43 | 0.71 | 1.12 | 1.07 | 0.87 | 0 | 1.29 | 1.39 | 0.14 | 0.71 | 1.01 | 1.22 | 0.37 | 1.49 | 0 |
| 5.25 | 1.21 | 0.89 | 0.88 | 1.28 | 1.12 | 0.09 | 0.57 | 0.89 | 0.96 | 1.00 | 0.94 | 0 | 1.08 | 1.07 | 0.05 | 0.85 | 0.83 | 1.09 | 0.54 | 1.70 | 0 |
| 5.35 | 1.35 | 0.93 | 0.49 | 0.99 | 1.24 | 0.13 | 0.72 | 1.00 | 0.85 | 0.87 | 0.95 | 0 | 1.26 | 0.73 | 0.09 | 0.95 | 0.82 | 1.01 | 0.50 | 1.46 | 0 |
| 5.45 | 0.91 | 0.85 | 0.63 | 1.02 | 1.11 | 0.13 | 0.79 | 1.16 | 0.74 | 0.89 | 0.99 | 0.04 | 1.38 | 0.52 | 0.26 | 1.02 | 0.68 | 0.76 | 0.62 | 1.81 | 0 |
| 5.55 | 0.71 | 0.91 | 0.50 | 0.95 | 1.25 | 0.17 | 0.84 | 1.21 | 0.71 | 0.87 | 0.89 | 0 | 1.48 | 0.61 | 0.13 | 0.91 | 0.67 | 0.83 | 0.78 | 2.33 | 0 |
| 5.65 | 0.89 | 0.92 | 0.34 | 0.83 | 1.26 | 0.40 | 0.79 | 1.29 | 0.69 | 0.92 | 0.91 | 0 | 1.66 | 0.60 | 0.40 | 0.72 | 0.54 | 0.66 | 0.77 | 1.80 | 0 |
| 5.75 | 0.39 | 0.90 | 0.23 | 0.79 | 1.32 | 0.50 | 0.74 | 1.17 | 0.80 | 0.98 | 0.94 | 0.12 | 1.50 | 0.44 | 0.39 | 0.62 | 0.58 | 0.69 | 0.95 | 2.07 | 0 |
| 5.85 | 0.37 | 1.02 | 0.43 | 0.75 | 1.51 | 0.52 | 0.73 | 1.27 | 0.93 | 1.12 | 0.88 | 0.19 | 1.61 | 0.23 | 0.41 | 0.50 | 0.56 | 0.76 | 0.95 | 1.97 | 0 |
| 5.95 | 0.54 | 1.13 | 0.38 | 0.69 | 1.50 | 0.18 | 0.71 | 1.25 | 1.16 | 1.25 | 0.94 | 0.51 | 1.29 | 0.35 | 0.83 | 0.46 | 0.54 | 0.62 | 1.06 | 2.22 | 0 |

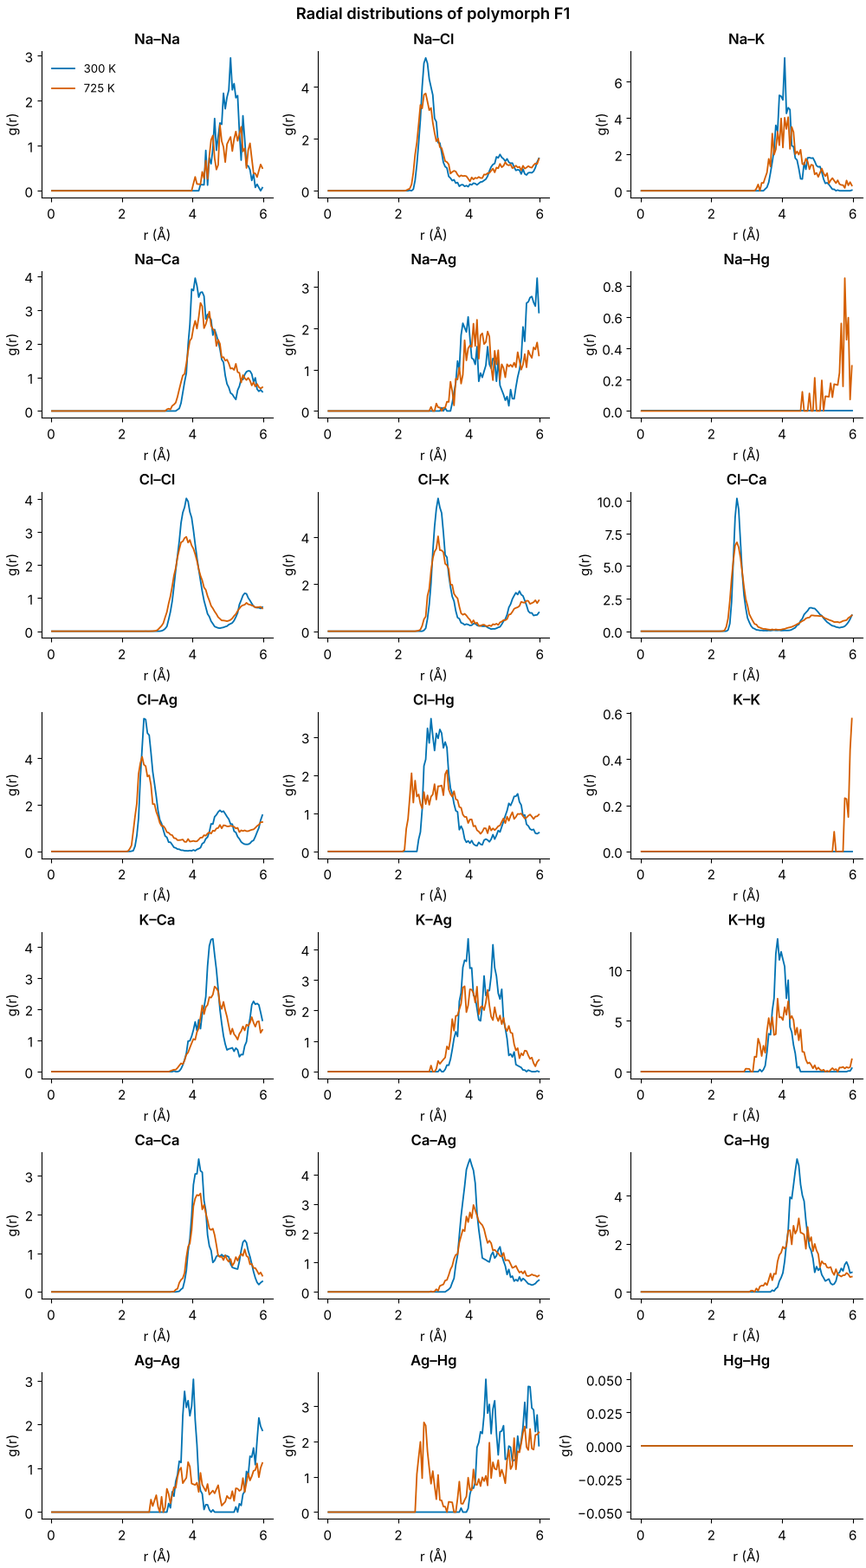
The radial distribution of each pair of elements in polymorph F1, at 300 and 725 K.

The number of neighbours is the integral of 4πr²ρ g(r) out to the minimum after the first peak, on the finer steps. A peak under 0.8 doesn't count, and a pair is left out unless g(r), smoothed, then falls to under 1 and under 0.6 of the peak within the range gathered.

| T (K) | Pair | Peak (Å) | Height | Minimum (Å) | Of the second round the first | Of the first round the second |
| --- | --- | --- | --- | --- | --- | --- |
| 725 | Na–Na | 5.38 | 1.4 | 5.85 | 0.71 | 0.71 |
| 300 | Na–Cl | 2.78 | 5.1 | 3.95 | 6.78 | 0.48 |
| 400 | Na–Cl | 2.73 | 4.8 | 4.10 | 6.93 | 0.50 |
| 500 | Na–Cl | 2.78 | 5.1 | 4.10 | 6.97 | 0.50 |
| 625 | Na–Cl | 2.73 | 4.0 | 3.95 | 6.74 | 0.48 |
| 725 | Na–Cl | 2.78 | 3.7 | 4.05 | 6.84 | 0.49 |
| 300 | Na–K | 4.08 | 7.3 | 4.60 | 1.03 | 1.03 |
| 400 | Na–K | 4.03 | 6.4 | 4.60 | 1.03 | 1.03 |
| 725 | Na–K | 4.17 | 4.1 | 5.75 | 1.45 | 1.45 |
| 300 | Na–Ca | 4.08 | 3.9 | 5.20 | 6.40 | 1.28 |
| 300 | Na–Ag | 3.98 | 2.3 | 4.40 | 0.57 | 0.38 |
| 400 | Na–Ag | 3.93 | 2.2 | 5.15 | 1.00 | 0.67 |
| 500 | Na–Ag | 4.03 | 1.7 | 5.15 | 1.04 | 0.69 |
| 625 | Na–Ag | 4.12 | 2.0 | 5.05 | 1.06 | 0.71 |
| 725 | Na–Ag | 4.23 | 2.2 | 5.00 | 1.11 | 0.74 |
| 300 | Cl–Cl | 3.83 | 4.0 | 4.80 | 11.46 | 11.46 |
| 400 | Cl–Cl | 3.88 | 3.6 | 4.85 | 11.49 | 11.49 |
| 500 | Cl–Cl | 3.88 | 3.3 | 4.90 | 11.53 | 11.53 |
| 625 | Cl–Cl | 3.83 | 3.1 | 4.95 | 11.58 | 11.58 |
| 725 | Cl–Cl | 3.83 | 2.9 | 5.00 | 11.61 | 11.61 |
| 300 | Cl–K | 3.12 | 5.6 | 4.70 | 0.64 | 8.97 |
| 400 | Cl–K | 3.12 | 5.2 | 4.70 | 0.64 | 8.96 |
| 500 | Cl–K | 3.18 | 4.7 | 4.65 | 0.64 | 8.90 |
| 625 | Cl–K | 3.08 | 4.2 | 4.60 | 0.63 | 8.77 |
| 725 | Cl–K | 3.12 | 4.0 | 4.55 | 0.62 | 8.68 |
| 300 | Cl–Ca | 2.73 | 10.2 | 3.60 | 2.23 | 6.24 |
| 400 | Cl–Ca | 2.73 | 9.0 | 3.80 | 2.25 | 6.30 |
| 500 | Cl–Ca | 2.73 | 8.2 | 3.85 | 2.25 | 6.30 |
| 625 | Cl–Ca | 2.73 | 7.4 | 3.80 | 2.24 | 6.28 |
| 725 | Cl–Ca | 2.73 | 6.8 | 3.90 | 2.25 | 6.31 |
| 300 | Cl–Ag | 2.62 | 5.7 | 3.90 | 0.64 | 6.00 |
| 400 | Cl–Ag | 2.68 | 5.5 | 3.90 | 0.64 | 6.00 |
| 500 | Cl–Ag | 2.68 | 4.6 | 3.90 | 0.64 | 5.99 |
| 625 | Cl–Ag | 2.62 | 4.4 | 3.80 | 0.62 | 5.81 |
| 725 | Cl–Ag | 2.58 | 4.1 | 4.05 | 0.66 | 6.17 |
| 300 | Cl–Hg | 2.93 | 3.5 | 4.25 | 0.29 | 8.08 |
| 400 | Cl–Hg | 3.03 | 3.6 | 4.10 | 0.28 | 7.85 |
| 500 | Cl–Hg | 3.18 | 2.7 | 4.45 | 0.30 | 8.37 |
| 625 | Cl–Hg | 3.23 | 2.4 | 4.35 | 0.29 | 8.04 |
| 300 | K–Ca | 4.58 | 4.3 | 5.40 | 5.89 | 1.18 |
| 400 | K–Ca | 4.53 | 3.9 | 5.25 | 5.58 | 1.12 |
| 500 | K–Ca | 4.62 | 3.1 | 5.25 | 5.48 | 1.10 |
| 625 | K–Ca | 4.53 | 3.3 | 5.30 | 5.50 | 1.10 |
| 300 | K–Hg | 3.88 | 13.1 | 4.65 | 1.00 | 2.00 |
| 400 | K–Hg | 4.08 | 11.0 | 5.00 | 1.00 | 2.00 |
| 500 | K–Hg | 4.08 | 9.5 | 5.25 | 1.00 | 2.00 |
| 625 | K–Hg | 4.08 | 7.9 | 5.30 | 1.00 | 2.00 |
| 725 | K–Hg | 4.17 | 6.9 | 5.30 | 1.00 | 2.00 |
| 300 | Ca–Ca | 4.17 | 3.4 | 5.20 | 4.27 | 4.27 |
| 400 | Ca–Ca | 4.12 | 3.0 | 5.25 | 4.34 | 4.34 |
| 300 | Ca–Ag | 4.03 | 4.5 | 5.80 | 2.01 | 6.69 |
| 400 | Ca–Ag | 4.08 | 4.2 | 5.70 | 1.97 | 6.57 |
| 500 | Ca–Ag | 4.03 | 3.5 | 5.85 | 2.05 | 6.82 |
| 625 | Ca–Ag | 4.08 | 2.9 | 5.80 | 2.07 | 6.90 |
| 300 | Ca–Hg | 4.42 | 5.5 | 5.45 | 0.70 | 6.99 |
| 400 | Ca–Hg | 4.33 | 4.8 | 5.45 | 0.70 | 6.99 |
| 500 | Ca–Hg | 4.48 | 4.0 | 5.40 | 0.68 | 6.75 |
| 625 | Ca–Hg | 4.38 | 3.3 | 5.55 | 0.69 | 6.92 |
| 725 | Ca–Hg | 4.48 | 3.1 | 5.70 | 0.71 | 7.11 |
| 300 | Ag–Ag | 4.03 | 3.0 | 4.75 | 0.67 | 0.67 |
| 400 | Ag–Ag | 3.93 | 3.0 | 4.95 | 0.67 | 0.67 |
| 500 | Ag–Ag | 3.98 | 1.8 | 5.05 | 0.65 | 0.65 |
| 625 | Ag–Ag | 3.83 | 1.8 | 5.05 | 0.62 | 0.62 |
| 725 | Ag–Ag | 3.88 | 1.1 | 4.90 | 0.50 | 0.50 |
| 625 | Ag–Hg | 2.83 | 1.7 | 3.35 | 0.04 | 0.12 |
| 725 | Ag–Hg | 2.73 | 2.5 | 3.60 | 0.08 | 0.23 |

### Vibrational spectra

Each element's spectrum is the power of the Fourier transform of its velocities, in overlapping windows of 4 ps, with the frequencies corrected for the time step. For comparison the 1104 harmonic modes of the same box were found at 0 K by finite displacements, up to 9.2 THz, and none is imaginary beyond 0.3i THz. The difference between the two is from expansion and anharmonic motion.

The spectrum of Na in 1/THz, smoothed by a Gaussian of σ = 0.15 THz, up to 10.4 THz and without the empty rows:

| THz | Harmonic | 300 K | 400 K | 500 K | 625 K | 725 K |
| --- | --- | --- | --- | --- | --- | --- |
| 0.12 | 0.003 | 0.001 | 0.001 | 0.005 | 0.011 | 0.013 |
| 0.38 | 0.001 | 0.004 | 0.006 | 0.011 | 0.019 | 0.023 |
| 0.62 | 0.007 | 0.014 | 0.019 | 0.024 | 0.034 | 0.042 |
| 0.88 | 0.025 | 0.032 | 0.040 | 0.047 | 0.055 | 0.066 |
| 1.12 | 0.053 | 0.061 | 0.069 | 0.075 | 0.079 | 0.094 |
| 1.38 | 0.119 | 0.096 | 0.102 | 0.106 | 0.110 | 0.122 |
| 1.62 | 0.172 | 0.133 | 0.136 | 0.141 | 0.153 | 0.149 |
| 1.88 | 0.181 | 0.166 | 0.161 | 0.173 | 0.187 | 0.181 |
| 2.12 | 0.167 | 0.187 | 0.172 | 0.192 | 0.202 | 0.199 |
| 2.38 | 0.166 | 0.188 | 0.184 | 0.203 | 0.209 | 0.190 |
| 2.62 | 0.161 | 0.182 | 0.200 | 0.207 | 0.201 | 0.187 |
| 2.88 | 0.163 | 0.179 | 0.201 | 0.198 | 0.185 | 0.201 |
| 3.12 | 0.150 | 0.175 | 0.185 | 0.187 | 0.183 | 0.201 |
| 3.38 | 0.147 | 0.179 | 0.177 | 0.180 | 0.192 | 0.198 |
| 3.62 | 0.154 | 0.195 | 0.186 | 0.186 | 0.199 | 0.197 |
| 3.88 | 0.185 | 0.214 | 0.205 | 0.200 | 0.208 | 0.194 |
| 4.12 | 0.233 | 0.242 | 0.237 | 0.213 | 0.206 | 0.188 |
| 4.38 | 0.276 | 0.279 | 0.248 | 0.213 | 0.198 | 0.177 |
| 4.62 | 0.393 | 0.265 | 0.220 | 0.195 | 0.189 | 0.170 |
| 4.88 | 0.298 | 0.196 | 0.175 | 0.170 | 0.171 | 0.154 |
| 5.12 | 0.185 | 0.136 | 0.138 | 0.140 | 0.147 | 0.134 |
| 5.38 | 0.104 | 0.102 | 0.114 | 0.120 | 0.125 | 0.121 |
| 5.62 | 0.062 | 0.089 | 0.095 | 0.107 | 0.106 | 0.111 |
| 5.88 | 0.057 | 0.082 | 0.088 | 0.092 | 0.087 | 0.095 |
| 6.12 | 0.058 | 0.080 | 0.092 | 0.090 | 0.075 | 0.083 |
| 6.38 | 0.042 | 0.098 | 0.104 | 0.093 | 0.067 | 0.073 |
| 6.62 | 0.064 | 0.101 | 0.098 | 0.079 | 0.056 | 0.059 |
| 6.88 | 0.155 | 0.072 | 0.069 | 0.059 | 0.046 | 0.050 |
| 7.12 | 0.108 | 0.045 | 0.045 | 0.046 | 0.040 | 0.045 |
| 7.38 | 0.027 | 0.036 | 0.035 | 0.037 | 0.034 | 0.038 |
| 7.62 | 0.018 | 0.030 | 0.029 | 0.030 | 0.030 | 0.033 |
| 7.88 | 0.017 | 0.024 | 0.025 | 0.026 | 0.028 | 0.029 |
| 8.12 | 0.013 | 0.020 | 0.022 | 0.025 | 0.024 | 0.024 |
| 8.38 | 0.011 | 0.018 | 0.020 | 0.022 | 0.020 | 0.021 |
| 8.62 | 0.012 | 0.015 | 0.017 | 0.017 | 0.017 | 0.018 |
| 8.88 | 0.009 | 0.012 | 0.013 | 0.013 | 0.014 | 0.015 |
| 9.12 | 0.004 | 0.009 | 0.010 | 0.010 | 0.010 | 0.012 |
| 9.38 | 0.001 | 0.006 | 0.008 | 0.008 | 0.008 | 0.011 |
| 9.62 | 0.000 | 0.005 | 0.007 | 0.007 | 0.008 | 0.009 |
| 9.88 | 0.000 | 0.004 | 0.006 | 0.006 | 0.007 | 0.008 |
| 10.12 | 0.000 | 0.004 | 0.005 | 0.005 | 0.006 | 0.007 |
| 10.38 | 0.000 | 0.004 | 0.004 | 0.005 | 0.005 | 0.006 |

The spectrum of Cl in 1/THz, smoothed by a Gaussian of σ = 0.15 THz, up to 10.4 THz and without the empty rows:

| THz | Harmonic | 300 K | 400 K | 500 K | 625 K | 725 K |
| --- | --- | --- | --- | --- | --- | --- |
| 0.12 | 0.004 | 0.000 | 0.001 | 0.002 | 0.002 | 0.004 |
| 0.38 | 0.001 | 0.004 | 0.005 | 0.007 | 0.010 | 0.013 |
| 0.62 | 0.011 | 0.016 | 0.019 | 0.021 | 0.026 | 0.032 |
| 0.88 | 0.029 | 0.035 | 0.037 | 0.040 | 0.045 | 0.053 |
| 1.12 | 0.046 | 0.054 | 0.056 | 0.059 | 0.066 | 0.077 |
| 1.38 | 0.068 | 0.077 | 0.077 | 0.084 | 0.091 | 0.103 |
| 1.62 | 0.097 | 0.108 | 0.107 | 0.113 | 0.116 | 0.126 |
| 1.88 | 0.132 | 0.138 | 0.141 | 0.142 | 0.137 | 0.147 |
| 2.12 | 0.151 | 0.156 | 0.167 | 0.165 | 0.156 | 0.166 |
| 2.38 | 0.177 | 0.165 | 0.181 | 0.180 | 0.170 | 0.177 |
| 2.62 | 0.177 | 0.171 | 0.181 | 0.180 | 0.173 | 0.178 |
| 2.88 | 0.175 | 0.173 | 0.173 | 0.178 | 0.172 | 0.175 |
| 3.12 | 0.169 | 0.172 | 0.169 | 0.177 | 0.175 | 0.177 |
| 3.38 | 0.172 | 0.169 | 0.166 | 0.170 | 0.177 | 0.175 |
| 3.62 | 0.160 | 0.163 | 0.164 | 0.164 | 0.172 | 0.169 |
| 3.88 | 0.152 | 0.165 | 0.163 | 0.166 | 0.168 | 0.168 |
| 4.12 | 0.160 | 0.170 | 0.162 | 0.169 | 0.170 | 0.169 |
| 4.38 | 0.165 | 0.171 | 0.164 | 0.173 | 0.176 | 0.166 |
| 4.62 | 0.166 | 0.176 | 0.173 | 0.177 | 0.175 | 0.164 |
| 4.88 | 0.170 | 0.186 | 0.184 | 0.174 | 0.164 | 0.157 |
| 5.12 | 0.198 | 0.186 | 0.180 | 0.161 | 0.153 | 0.146 |
| 5.38 | 0.193 | 0.173 | 0.161 | 0.148 | 0.145 | 0.135 |
| 5.62 | 0.169 | 0.150 | 0.142 | 0.137 | 0.138 | 0.126 |
| 5.88 | 0.137 | 0.134 | 0.133 | 0.130 | 0.130 | 0.119 |
| 6.12 | 0.120 | 0.128 | 0.131 | 0.125 | 0.121 | 0.112 |
| 6.38 | 0.123 | 0.120 | 0.120 | 0.116 | 0.111 | 0.106 |
| 6.62 | 0.124 | 0.104 | 0.101 | 0.106 | 0.100 | 0.096 |
| 6.88 | 0.088 | 0.088 | 0.091 | 0.095 | 0.091 | 0.086 |
| 7.12 | 0.054 | 0.084 | 0.089 | 0.083 | 0.080 | 0.076 |
| 7.38 | 0.062 | 0.081 | 0.079 | 0.070 | 0.069 | 0.066 |
| 7.62 | 0.098 | 0.067 | 0.064 | 0.056 | 0.058 | 0.056 |
| 7.88 | 0.084 | 0.050 | 0.049 | 0.045 | 0.047 | 0.046 |
| 8.12 | 0.055 | 0.039 | 0.037 | 0.037 | 0.038 | 0.039 |
| 8.38 | 0.040 | 0.031 | 0.029 | 0.030 | 0.031 | 0.033 |
| 8.62 | 0.030 | 0.023 | 0.022 | 0.022 | 0.025 | 0.026 |
| 8.88 | 0.024 | 0.015 | 0.015 | 0.016 | 0.019 | 0.020 |
| 9.12 | 0.012 | 0.009 | 0.010 | 0.012 | 0.014 | 0.016 |
| 9.38 | 0.002 | 0.006 | 0.007 | 0.009 | 0.011 | 0.014 |
| 9.62 | 0.000 | 0.005 | 0.006 | 0.008 | 0.010 | 0.011 |
| 9.88 | 0.000 | 0.004 | 0.005 | 0.006 | 0.008 | 0.009 |
| 10.12 | 0.000 | 0.003 | 0.004 | 0.005 | 0.006 | 0.008 |
| 10.38 | 0.000 | 0.003 | 0.004 | 0.005 | 0.005 | 0.006 |

The spectrum of K in 1/THz, smoothed by a Gaussian of σ = 0.15 THz, up to 10.4 THz and without the empty rows:

| THz | Harmonic | 300 K | 400 K | 500 K | 625 K | 725 K |
| --- | --- | --- | --- | --- | --- | --- |
| 0.12 | 0.005 | 0.001 | 0.001 | 0.001 | 0.003 | 0.004 |
| 0.38 | 0.001 | 0.004 | 0.005 | 0.007 | 0.011 | 0.014 |
| 0.62 | 0.009 | 0.015 | 0.019 | 0.021 | 0.028 | 0.034 |
| 0.88 | 0.024 | 0.034 | 0.040 | 0.041 | 0.050 | 0.058 |
| 1.12 | 0.039 | 0.054 | 0.062 | 0.063 | 0.077 | 0.085 |
| 1.38 | 0.063 | 0.082 | 0.092 | 0.094 | 0.118 | 0.123 |
| 1.62 | 0.117 | 0.133 | 0.142 | 0.145 | 0.170 | 0.174 |
| 1.88 | 0.192 | 0.199 | 0.206 | 0.215 | 0.221 | 0.238 |
| 2.12 | 0.255 | 0.257 | 0.266 | 0.274 | 0.270 | 0.288 |
| 2.38 | 0.295 | 0.298 | 0.304 | 0.317 | 0.314 | 0.317 |
| 2.62 | 0.289 | 0.316 | 0.322 | 0.339 | 0.321 | 0.332 |
| 2.88 | 0.301 | 0.308 | 0.314 | 0.322 | 0.291 | 0.316 |
| 3.12 | 0.316 | 0.283 | 0.275 | 0.291 | 0.266 | 0.282 |
| 3.38 | 0.246 | 0.247 | 0.235 | 0.266 | 0.253 | 0.251 |
| 3.62 | 0.185 | 0.219 | 0.223 | 0.233 | 0.238 | 0.231 |
| 3.88 | 0.180 | 0.220 | 0.232 | 0.215 | 0.224 | 0.216 |
| 4.12 | 0.186 | 0.235 | 0.227 | 0.215 | 0.212 | 0.193 |
| 4.38 | 0.232 | 0.235 | 0.206 | 0.200 | 0.192 | 0.163 |
| 4.62 | 0.246 | 0.230 | 0.194 | 0.168 | 0.157 | 0.128 |
| 4.88 | 0.250 | 0.190 | 0.171 | 0.130 | 0.120 | 0.099 |
| 5.12 | 0.233 | 0.120 | 0.120 | 0.094 | 0.088 | 0.080 |
| 5.38 | 0.124 | 0.074 | 0.077 | 0.069 | 0.065 | 0.062 |
| 5.62 | 0.075 | 0.050 | 0.053 | 0.050 | 0.053 | 0.048 |
| 5.88 | 0.048 | 0.035 | 0.038 | 0.037 | 0.043 | 0.039 |
| 6.12 | 0.024 | 0.026 | 0.029 | 0.029 | 0.032 | 0.033 |
| 6.38 | 0.014 | 0.019 | 0.022 | 0.025 | 0.027 | 0.027 |
| 6.62 | 0.009 | 0.017 | 0.017 | 0.020 | 0.023 | 0.024 |
| 6.88 | 0.005 | 0.015 | 0.015 | 0.017 | 0.020 | 0.021 |
| 7.12 | 0.005 | 0.013 | 0.013 | 0.014 | 0.017 | 0.018 |
| 7.38 | 0.005 | 0.011 | 0.012 | 0.013 | 0.015 | 0.015 |
| 7.62 | 0.004 | 0.009 | 0.011 | 0.011 | 0.012 | 0.013 |
| 7.88 | 0.004 | 0.008 | 0.009 | 0.010 | 0.010 | 0.011 |
| 8.12 | 0.003 | 0.007 | 0.009 | 0.008 | 0.009 | 0.009 |
| 8.38 | 0.003 | 0.007 | 0.007 | 0.007 | 0.007 | 0.008 |
| 8.62 | 0.003 | 0.006 | 0.006 | 0.006 | 0.006 | 0.007 |
| 8.88 | 0.003 | 0.004 | 0.004 | 0.005 | 0.005 | 0.005 |
| 9.12 | 0.002 | 0.003 | 0.003 | 0.004 | 0.004 | 0.004 |
| 9.38 | 0.000 | 0.002 | 0.003 | 0.003 | 0.003 | 0.003 |
| 9.62 | 0.000 | 0.002 | 0.002 | 0.002 | 0.002 | 0.003 |
| 9.88 | 0.000 | 0.001 | 0.001 | 0.002 | 0.002 | 0.002 |
| 10.12 | 0.000 | 0.001 | 0.001 | 0.001 | 0.002 | 0.002 |
| 10.38 | 0.000 | 0.001 | 0.001 | 0.001 | 0.001 | 0.002 |

The spectrum of Ca in 1/THz, smoothed by a Gaussian of σ = 0.15 THz, up to 10.4 THz and without the empty rows:

| THz | Harmonic | 300 K | 400 K | 500 K | 625 K | 725 K |
| --- | --- | --- | --- | --- | --- | --- |
| 0.12 | 0.005 | 0.000 | 0.001 | 0.001 | 0.002 | 0.004 |
| 0.38 | 0.001 | 0.004 | 0.005 | 0.007 | 0.009 | 0.015 |
| 0.62 | 0.011 | 0.016 | 0.019 | 0.021 | 0.024 | 0.034 |
| 0.88 | 0.028 | 0.033 | 0.035 | 0.037 | 0.043 | 0.052 |
| 1.12 | 0.040 | 0.047 | 0.050 | 0.053 | 0.062 | 0.071 |
| 1.38 | 0.058 | 0.065 | 0.070 | 0.076 | 0.082 | 0.094 |
| 1.62 | 0.085 | 0.090 | 0.096 | 0.100 | 0.100 | 0.113 |
| 1.88 | 0.105 | 0.108 | 0.116 | 0.116 | 0.113 | 0.122 |
| 2.12 | 0.110 | 0.114 | 0.123 | 0.125 | 0.119 | 0.126 |
| 2.38 | 0.120 | 0.118 | 0.127 | 0.131 | 0.122 | 0.127 |
| 2.62 | 0.123 | 0.123 | 0.128 | 0.130 | 0.125 | 0.126 |
| 2.88 | 0.120 | 0.122 | 0.125 | 0.128 | 0.126 | 0.127 |
| 3.12 | 0.119 | 0.117 | 0.123 | 0.127 | 0.126 | 0.133 |
| 3.38 | 0.115 | 0.115 | 0.119 | 0.119 | 0.121 | 0.129 |
| 3.62 | 0.101 | 0.113 | 0.113 | 0.110 | 0.114 | 0.116 |
| 3.88 | 0.102 | 0.112 | 0.105 | 0.103 | 0.107 | 0.106 |
| 4.12 | 0.103 | 0.111 | 0.096 | 0.097 | 0.100 | 0.097 |
| 4.38 | 0.104 | 0.101 | 0.089 | 0.092 | 0.095 | 0.090 |
| 4.62 | 0.098 | 0.090 | 0.083 | 0.089 | 0.089 | 0.089 |
| 4.88 | 0.079 | 0.084 | 0.080 | 0.086 | 0.087 | 0.093 |
| 5.12 | 0.070 | 0.081 | 0.079 | 0.083 | 0.091 | 0.099 |
| 5.38 | 0.070 | 0.080 | 0.082 | 0.088 | 0.102 | 0.107 |
| 5.62 | 0.063 | 0.089 | 0.098 | 0.102 | 0.118 | 0.116 |
| 5.88 | 0.070 | 0.111 | 0.121 | 0.126 | 0.135 | 0.126 |
| 6.12 | 0.102 | 0.136 | 0.145 | 0.147 | 0.147 | 0.139 |
| 6.38 | 0.137 | 0.155 | 0.157 | 0.162 | 0.155 | 0.149 |
| 6.62 | 0.180 | 0.167 | 0.162 | 0.176 | 0.168 | 0.154 |
| 6.88 | 0.146 | 0.182 | 0.185 | 0.191 | 0.179 | 0.159 |
| 7.12 | 0.136 | 0.210 | 0.214 | 0.199 | 0.180 | 0.159 |
| 7.38 | 0.194 | 0.228 | 0.217 | 0.190 | 0.171 | 0.151 |
| 7.62 | 0.305 | 0.209 | 0.197 | 0.165 | 0.153 | 0.136 |
| 7.88 | 0.281 | 0.171 | 0.161 | 0.135 | 0.127 | 0.116 |
| 8.12 | 0.206 | 0.136 | 0.121 | 0.110 | 0.101 | 0.098 |
| 8.38 | 0.157 | 0.105 | 0.091 | 0.086 | 0.080 | 0.080 |
| 8.62 | 0.112 | 0.075 | 0.065 | 0.061 | 0.064 | 0.061 |
| 8.88 | 0.086 | 0.046 | 0.042 | 0.042 | 0.047 | 0.046 |
| 9.12 | 0.047 | 0.025 | 0.026 | 0.030 | 0.032 | 0.036 |
| 9.38 | 0.007 | 0.015 | 0.018 | 0.022 | 0.024 | 0.027 |
| 9.62 | 0.000 | 0.011 | 0.013 | 0.017 | 0.020 | 0.021 |
| 9.88 | 0.000 | 0.009 | 0.011 | 0.014 | 0.017 | 0.018 |
| 10.12 | 0.000 | 0.007 | 0.009 | 0.012 | 0.014 | 0.016 |
| 10.38 | 0.000 | 0.006 | 0.008 | 0.011 | 0.012 | 0.014 |

The spectrum of Ag in 1/THz, smoothed by a Gaussian of σ = 0.15 THz, up to 10.4 THz and without the empty rows:

| THz | Harmonic | 300 K | 400 K | 500 K | 625 K | 725 K |
| --- | --- | --- | --- | --- | --- | --- |
| 0.12 | 0.014 | 0.006 | 0.009 | 0.035 | 0.055 | 0.104 |
| 0.38 | 0.009 | 0.043 | 0.061 | 0.116 | 0.170 | 0.253 |
| 0.62 | 0.108 | 0.221 | 0.258 | 0.299 | 0.372 | 0.449 |
| 0.88 | 0.424 | 0.526 | 0.541 | 0.526 | 0.586 | 0.570 |
| 1.12 | 0.705 | 0.745 | 0.716 | 0.678 | 0.667 | 0.595 |
| 1.38 | 0.823 | 0.710 | 0.686 | 0.647 | 0.564 | 0.515 |
| 1.62 | 0.623 | 0.500 | 0.489 | 0.462 | 0.373 | 0.344 |
| 1.88 | 0.341 | 0.289 | 0.284 | 0.268 | 0.218 | 0.198 |
| 2.12 | 0.147 | 0.155 | 0.158 | 0.150 | 0.139 | 0.128 |
| 2.38 | 0.093 | 0.096 | 0.099 | 0.101 | 0.104 | 0.095 |
| 2.62 | 0.063 | 0.073 | 0.077 | 0.079 | 0.084 | 0.076 |
| 2.88 | 0.061 | 0.066 | 0.068 | 0.065 | 0.068 | 0.065 |
| 3.12 | 0.059 | 0.058 | 0.059 | 0.055 | 0.056 | 0.056 |
| 3.38 | 0.056 | 0.051 | 0.049 | 0.047 | 0.048 | 0.047 |
| 3.62 | 0.048 | 0.047 | 0.043 | 0.043 | 0.042 | 0.039 |
| 3.88 | 0.047 | 0.046 | 0.040 | 0.040 | 0.038 | 0.035 |
| 4.12 | 0.052 | 0.045 | 0.039 | 0.036 | 0.036 | 0.032 |
| 4.38 | 0.053 | 0.040 | 0.037 | 0.033 | 0.033 | 0.029 |
| 4.62 | 0.048 | 0.035 | 0.033 | 0.032 | 0.031 | 0.028 |
| 4.88 | 0.036 | 0.034 | 0.032 | 0.032 | 0.029 | 0.027 |
| 5.12 | 0.035 | 0.034 | 0.031 | 0.031 | 0.029 | 0.027 |
| 5.38 | 0.036 | 0.031 | 0.029 | 0.029 | 0.028 | 0.025 |
| 5.62 | 0.027 | 0.026 | 0.025 | 0.026 | 0.025 | 0.024 |
| 5.88 | 0.021 | 0.022 | 0.021 | 0.023 | 0.024 | 0.023 |
| 6.12 | 0.012 | 0.018 | 0.018 | 0.020 | 0.022 | 0.021 |
| 6.38 | 0.013 | 0.015 | 0.016 | 0.017 | 0.020 | 0.019 |
| 6.62 | 0.012 | 0.012 | 0.014 | 0.015 | 0.017 | 0.018 |
| 6.88 | 0.006 | 0.009 | 0.011 | 0.013 | 0.015 | 0.017 |
| 7.12 | 0.003 | 0.007 | 0.008 | 0.011 | 0.013 | 0.015 |
| 7.38 | 0.002 | 0.006 | 0.007 | 0.009 | 0.011 | 0.014 |
| 7.62 | 0.003 | 0.005 | 0.006 | 0.008 | 0.009 | 0.011 |
| 7.88 | 0.002 | 0.004 | 0.005 | 0.006 | 0.009 | 0.009 |
| 8.12 | 0.002 | 0.003 | 0.004 | 0.005 | 0.008 | 0.008 |
| 8.38 | 0.001 | 0.003 | 0.004 | 0.004 | 0.006 | 0.007 |
| 8.62 | 0.001 | 0.002 | 0.003 | 0.003 | 0.005 | 0.006 |
| 8.88 | 0.001 | 0.002 | 0.002 | 0.003 | 0.004 | 0.005 |
| 9.12 | 0.001 | 0.001 | 0.002 | 0.002 | 0.003 | 0.004 |
| 9.38 | 0.000 | 0.001 | 0.001 | 0.002 | 0.003 | 0.003 |
| 9.62 | 0.000 | 0.001 | 0.001 | 0.002 | 0.002 | 0.002 |
| 9.88 | 0.000 | 0.001 | 0.001 | 0.001 | 0.002 | 0.002 |
| 10.12 | 0.000 | 0.001 | 0.001 | 0.001 | 0.002 | 0.002 |
| 10.38 | 0.000 | 0.001 | 0.001 | 0.001 | 0.001 | 0.001 |

The spectrum of Hg in 1/THz, smoothed by a Gaussian of σ = 0.15 THz, up to 10.4 THz and without the empty rows:

| THz | Harmonic | 300 K | 400 K | 500 K | 625 K | 725 K |
| --- | --- | --- | --- | --- | --- | --- |
| 0.12 | 0.025 | 0.016 | 0.022 | 0.062 | 0.075 | 0.108 |
| 0.38 | 0.036 | 0.182 | 0.226 | 0.339 | 0.348 | 0.416 |
| 0.62 | 0.488 | 0.815 | 0.866 | 0.894 | 0.878 | 0.893 |
| 0.88 | 1.447 | 1.245 | 1.190 | 1.072 | 1.037 | 0.936 |
| 1.12 | 1.024 | 0.827 | 0.754 | 0.653 | 0.646 | 0.539 |
| 1.38 | 0.342 | 0.323 | 0.319 | 0.282 | 0.289 | 0.264 |
| 1.62 | 0.166 | 0.148 | 0.148 | 0.152 | 0.144 | 0.152 |
| 1.88 | 0.087 | 0.093 | 0.093 | 0.103 | 0.097 | 0.101 |
| 2.12 | 0.062 | 0.064 | 0.067 | 0.077 | 0.071 | 0.083 |
| 2.38 | 0.052 | 0.045 | 0.048 | 0.058 | 0.055 | 0.064 |
| 2.62 | 0.036 | 0.037 | 0.040 | 0.044 | 0.043 | 0.049 |
| 2.88 | 0.030 | 0.031 | 0.034 | 0.036 | 0.035 | 0.044 |
| 3.12 | 0.028 | 0.026 | 0.027 | 0.029 | 0.031 | 0.038 |
| 3.38 | 0.031 | 0.022 | 0.021 | 0.022 | 0.026 | 0.029 |
| 3.62 | 0.025 | 0.019 | 0.018 | 0.019 | 0.020 | 0.023 |
| 3.88 | 0.018 | 0.015 | 0.017 | 0.017 | 0.018 | 0.019 |
| 4.12 | 0.017 | 0.013 | 0.017 | 0.014 | 0.016 | 0.016 |
| 4.38 | 0.014 | 0.012 | 0.013 | 0.013 | 0.014 | 0.014 |
| 4.62 | 0.010 | 0.010 | 0.010 | 0.011 | 0.012 | 0.012 |
| 4.88 | 0.008 | 0.009 | 0.010 | 0.010 | 0.010 | 0.010 |
| 5.12 | 0.007 | 0.007 | 0.009 | 0.008 | 0.008 | 0.008 |
| 5.38 | 0.005 | 0.005 | 0.006 | 0.007 | 0.007 | 0.007 |
| 5.62 | 0.003 | 0.004 | 0.005 | 0.006 | 0.006 | 0.006 |
| 5.88 | 0.002 | 0.003 | 0.004 | 0.005 | 0.005 | 0.005 |
| 6.12 | 0.001 | 0.003 | 0.004 | 0.004 | 0.005 | 0.005 |
| 6.38 | 0.001 | 0.002 | 0.003 | 0.004 | 0.004 | 0.005 |
| 6.62 | 0.001 | 0.002 | 0.003 | 0.004 | 0.004 | 0.005 |
| 6.88 | 0.001 | 0.002 | 0.002 | 0.004 | 0.004 | 0.005 |
| 7.12 | 0.001 | 0.002 | 0.002 | 0.004 | 0.004 | 0.004 |
| 7.38 | 0.001 | 0.002 | 0.002 | 0.004 | 0.004 | 0.005 |
| 7.62 | 0.001 | 0.002 | 0.002 | 0.003 | 0.004 | 0.006 |
| 7.88 | 0.001 | 0.002 | 0.002 | 0.003 | 0.005 | 0.007 |
| 8.12 | 0.001 | 0.002 | 0.002 | 0.004 | 0.005 | 0.007 |
| 8.38 | 0.001 | 0.001 | 0.001 | 0.004 | 0.005 | 0.007 |
| 8.62 | 0.001 | 0.001 | 0.001 | 0.003 | 0.005 | 0.006 |
| 8.88 | 0.001 | 0.001 | 0.001 | 0.002 | 0.006 | 0.007 |
| 9.12 | 0.000 | 0.000 | 0.000 | 0.002 | 0.007 | 0.011 |
| 9.38 | 0.000 | 0.000 | 0.000 | 0.002 | 0.007 | 0.014 |
| 9.62 | 0.000 | 0.000 | 0.000 | 0.002 | 0.005 | 0.013 |
| 9.88 | 0.000 | 0.000 | 0.000 | 0.002 | 0.004 | 0.010 |
| 10.12 | 0.000 | 0.000 | 0.000 | 0.001 | 0.002 | 0.006 |
| 10.38 | 0.000 | 0.000 | 0.000 | 0.000 | 0.001 | 0.003 |

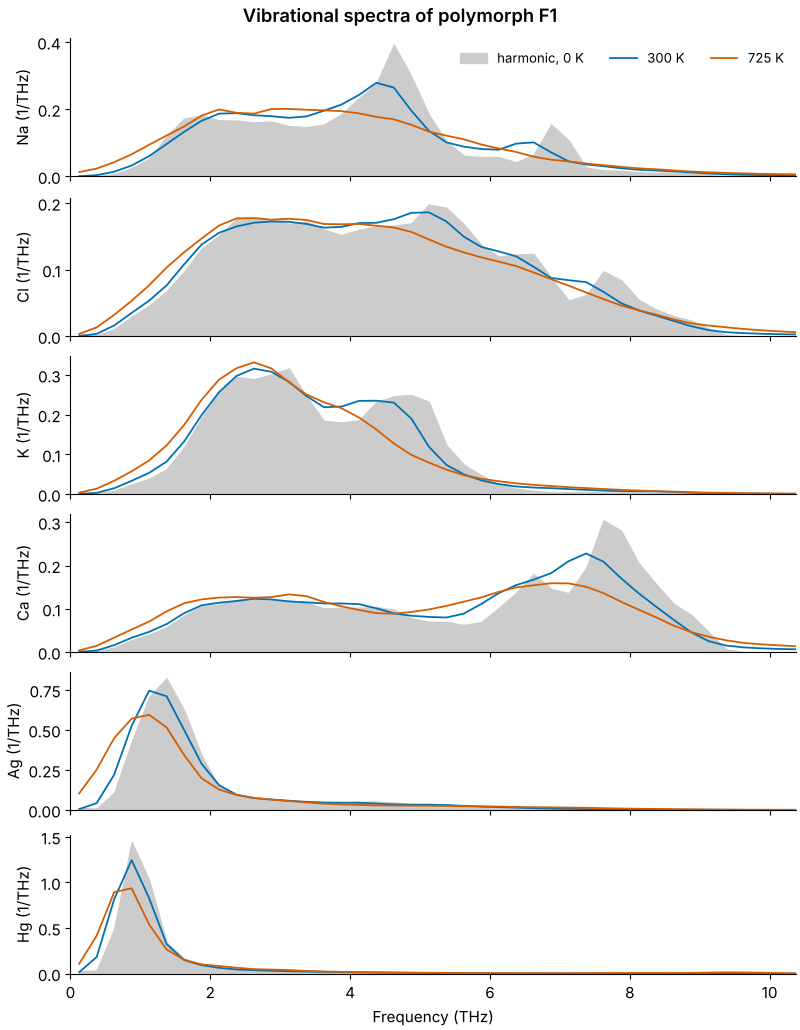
Each element's vibrational spectrum in polymorph F1, from its velocities at 300 and 725 K, over the harmonic spectrum of the same box at 0 K (grey). Each curve has an area of 1.

Each element's mean frequency is the first moment of its spectrum before smoothing, from 0.2 THz to a quarter above the highest harmonic mode. Broad tails count in it, so it can rise while the peaks fall. The table has it in THz, with the error from the scatter between parts of the run, and its change from the harmonic one.

| Element | Harmonic | 300 K | 400 K | 500 K | 625 K | 725 K |
| --- | --- | --- | --- | --- | --- | --- |
| Na | 4.03 | 4.05 ± 0.03 (+0.4%) | 4.05 ± 0.01 (+0.4%) | 3.98 ± 0.03 (−1.2%) | 3.88 ± 0.02 (−3.7%) | 3.89 ± 0.04 (−3.6%) |
| Cl | 4.48 | 4.42 ± 0.01 (−1.5%) | 4.39 ± 0.03 (−2.2%) | 4.35 ± 0.01 (−3.0%) | 4.35 ± 0.02 (−2.9%) | 4.28 ± 0.03 (−4.6%) |
| K | 3.51 | 3.44 ± 0.03 (−2.0%) | 3.41 ± 0.02 (−3.0%) | 3.36 ± 0.01 (−4.5%) | 3.33 ± 0.03 (−5.2%) | 3.26 ± 0.03 (−7.1%) |
| Ca | 5.57 | 5.39 ± 0.01 (−3.2%) | 5.32 ± 0.04 (−4.4%) | 5.26 ± 0.02 (−5.5%) | 5.22 ± 0.03 (−6.2%) | 5.09 ± 0.05 (−8.5%) |
| Ag | 1.88 | 1.85 ± 0.03 (−1.6%) | 1.84 ± 0.03 (−2.3%) | 1.84 ± 0.04 (−2.1%) | 1.83 ± 0.04 (−2.6%) | 1.79 ± 0.03 (−5.1%) |
| Hg | 1.21 | 1.16 ± 0.03 (−4.3%) | 1.17 ± 0.03 (−3.4%) | 1.20 ± 0.03 (−1.0%) | 1.27 ± 0.01 (+5.1%) | 1.37 ± 0.02 (+13.0%) |

## The melt of K2Na2Ca10Ag3HgCl28

Classical molecular dynamics of the melt in a learned interatomic potential, with diffusion from mean squared displacements and viscosity from the Green–Kubo relation. A melt has no memory of a polymorph, so this holds for the composition. The box holds 368 atoms for 82 ps, so the melt cannot part into two liquids or lose a gas as a real one might, and diffusion in so small a box is somewhat too slow. The nuclei are classical, and the potential has no explicit electrons.

A box of 368 atoms was melted at 1354 K and drawn out into a cube. Copies were run at 1.05, 1.2 and 1.35 times 780 K, a working value that was set from the runs on polymorph F1 and is not a melting point. Each settled for 12 ps and was measured for 20 ps at zero pressure, and then ran for 50 ps at its mean volume with a weak thermostat. The time step was 3 fs.

A run is left out if it swelled to over 2.5 times the volume of the crystal at rest, as when something boils off, or if its volume drifted steadily by over 6% from the first three tenths of the measured stretch to the last three. So is any run hotter than one that swelled.

| T (K) | Volume over the crystal's | Drift (%) | Kept |
| --- | --- | --- | --- |
| 820 | 1.15 ± 0.01 | 0.8 | yes |
| 940 | 1.19 ± 0.01 | -0.7 | yes |
| 1050 | 1.22 ± 0.02 | -1.2 | yes |

### Density and heat capacity

The enthalpy is measured from the crystal at rest, whose volume is 25.61 Å³ per atom. Errors are from five blocks, and are doubled, since a melt's blocks are correlated. The density is 1.66054 × 44.386/V, where 44.386 is the mean atomic mass.

| T set (K) | T found (K) | Enthalpy (meV/atom) | V (Å³/atom) | Density (g/cm³) |
| --- | --- | --- | --- | --- |
| 820 | 822 | 265.4 ± 5.1 | 29.45 ± 0.12 | 2.502 ± 0.010 |
| 940 | 928 | 308.3 ± 4.0 | 30.49 ± 0.20 | 2.417 ± 0.016 |
| 1050 | 1050 | 351.7 ± 6.1 | 31.24 ± 0.44 | 2.359 ± 0.033 |

A melt that is still settling, or boiling, shows a drift. These are successive tenths of each measured stretch, as the enthalpy and V.

| Tenth | 820 K | 940 K | 1050 K |
| --- | --- | --- | --- |
| 1 | 276.3, 29.19 | 314.4, 30.32 | 352.6, 32.03 |
| 2 | 268.1, 29.58 | 305.7, 30.83 | 360.6, 31.81 |
| 3 | 268.4, 29.26 | 311.5, 30.82 | 354.6, 30.82 |
| 4 | 270.5, 29.55 | 312.6, 30.73 | 342.2, 30.32 |
| 5 | 263.0, 29.39 | 307.6, 30.36 | 355.7, 31.09 |
| 6 | 261.4, 29.38 | 293.5, 30.32 | 356.9, 31.25 |
| 7 | 252.7, 29.46 | 303.9, 30.23 | 352.3, 31.53 |
| 8 | 262.9, 29.92 | 314.7, 30.17 | 359.7, 31.27 |
| 9 | 268.6, 29.67 | 309.8, 30.30 | 345.4, 31.31 |
| 10 | 262.3, 29.13 | 309.1, 30.82 | 336.8, 30.97 |

A straight line's slope is Σ (T − T̄) y / Σ (T − T̄)², with the temperatures found, and its error is from the points' errors or their scatter, whichever is larger. With y = ln V the expansion is 6.68/26035 = 257 ± 65 × 10⁻⁶/K, and with y the enthalpy the heat capacity is 9836/26035 = 0.3778 meV/K per atom, or 4.38 ± 0.41 k.

### Structure

g(r) is the density of one element's atoms at a distance r from another's, over their mean density. It was gathered in steps of 0.05 Å, and is printed in steps of 0.1 Å from the first that isn't empty.

At 820 K:

| r (Å) | Na–Na | Na–Cl | Na–K | Na–Ca | Na–Ag | Na–Hg | Cl–Cl | Cl–K | Cl–Ca | Cl–Ag | Cl–Hg | K–K | K–Ca | K–Ag | K–Hg | Ca–Ca | Ca–Ag | Ca–Hg | Ag–Ag | Ag–Hg | Hg–Hg |
| --- | --- | --- | --- | --- | --- | --- | --- | --- | --- | --- | --- | --- | --- | --- | --- | --- | --- | --- | --- | --- | --- |
| 2.15 | 0 | 0 | 0 | 0 | 0 | 0 | 0 | 0 | 0 | 0.02 | 0.13 | 0 | 0 | 0 | 0 | 0 | 0 | 0 | 0 | 0 | 0 |
| 2.25 | 0 | 0.09 | 0 | 0 | 0 | 0 | 0 | 0 | 0 | 0.43 | 1.03 | 0 | 0 | 0 | 0 | 0 | 0 | 0 | 0 | 0 | 0 |
| 2.35 | 0 | 0.40 | 0 | 0 | 0 | 0 | 0 | 0 | 0.10 | 1.86 | 2.30 | 0 | 0 | 0 | 0 | 0 | 0 | 0 | 0 | 0 | 0 |
| 2.45 | 0 | 1.39 | 0 | 0 | 0 | 0 | 0 | 0 | 0.98 | 3.26 | 2.36 | 0 | 0 | 0 | 0 | 0 | 0 | 0 | 0.04 | 0.18 | 7.35 |
| 2.55 | 0 | 2.71 | 0 | 0 | 0 | 0 | 0 | 0.02 | 3.38 | 3.90 | 1.69 | 0 | 0 | 0 | 0 | 0 | 0 | 0 | 0.04 | 1.57 | 21.58 |
| 2.65 | 0 | 3.29 | 0 | 0 | 0 | 0.07 | 0 | 0.23 | 5.91 | 3.37 | 1.15 | 0 | 0 | 0 | 0 | 0 | 0 | 0 | 0.40 | 3.53 | 9.11 |
| 2.75 | 0 | 3.43 | 0 | 0 | 0 | 0 | 0 | 0.74 | 6.15 | 2.51 | 1.11 | 0 | 0 | 0 | 0 | 0 | 0 | 0 | 0.53 | 4.40 | 2.24 |
| 2.85 | 0.07 | 2.92 | 0 | 0 | 0.11 | 0.06 | 0.02 | 1.66 | 4.75 | 1.94 | 0.90 | 0 | 0 | 0.04 | 0.13 | 0 | 0.01 | 0 | 0.67 | 3.31 | 0.27 |
| 2.95 | 0.12 | 2.42 | 0 | 0 | 0.24 | 0.12 | 0.08 | 2.56 | 3.18 | 1.45 | 0.84 | 0 | 0 | 0.06 | 0.12 | 0 | 0.02 | 0.01 | 1.25 | 3.10 | 0.50 |
| 3.05 | 0.17 | 1.95 | 0 | 0.01 | 0.47 | 0.22 | 0.23 | 2.82 | 1.98 | 1.20 | 0.83 | 0 | 0 | 0.07 | 0.34 | 0 | 0.08 | 0.01 | 0.94 | 1.75 | 0.92 |
| 3.15 | 0.11 | 1.50 | 0.03 | 0.02 | 0.48 | 0.43 | 0.58 | 2.83 | 1.24 | 0.95 | 0.90 | 0.11 | 0 | 0.14 | 0.32 | 0 | 0.16 | 0.01 | 1.09 | 2.10 | 0.21 |
| 3.25 | 0.20 | 1.13 | 0.10 | 0.04 | 0.82 | 0.60 | 0.99 | 2.50 | 0.78 | 0.79 | 0.93 | 0.05 | 0 | 0.25 | 0.65 | 0.01 | 0.26 | 0.06 | 1.39 | 1.94 | 0.80 |
| 3.35 | 0.75 | 0.97 | 0.21 | 0.15 | 0.96 | 0.43 | 1.49 | 2.07 | 0.55 | 0.75 | 0.78 | 0 | 0.01 | 0.50 | 1.00 | 0.02 | 0.47 | 0.08 | 1.24 | 1.67 | 0.95 |
| 3.45 | 0.85 | 0.78 | 0.29 | 0.28 | 1.00 | 0.63 | 1.84 | 1.80 | 0.41 | 0.68 | 0.91 | 0.09 | 0.04 | 0.40 | 1.02 | 0.05 | 0.73 | 0.11 | 1.31 | 1.60 | 0.72 |
| 3.55 | 0.93 | 0.71 | 0.44 | 0.53 | 1.52 | 0.80 | 2.11 | 1.47 | 0.32 | 0.60 | 0.94 | 0.04 | 0.05 | 0.69 | 1.48 | 0.12 | 0.83 | 0.24 | 1.33 | 1.94 | 0.34 |
| 3.65 | 0.83 | 0.64 | 0.54 | 0.71 | 1.49 | 0.80 | 2.23 | 1.27 | 0.29 | 0.64 | 1.05 | 0.20 | 0.15 | 0.86 | 1.40 | 0.36 | 1.10 | 0.33 | 1.24 | 2.04 | 0.79 |
| 3.75 | 0.71 | 0.63 | 0.83 | 1.00 | 1.61 | 1.17 | 2.17 | 1.06 | 0.28 | 0.63 | 0.92 | 0.08 | 0.25 | 0.90 | 1.59 | 0.56 | 1.35 | 0.40 | 1.54 | 1.59 | 1.65 |
| 3.85 | 1.47 | 0.59 | 1.02 | 1.45 | 1.81 | 1.04 | 2.04 | 0.95 | 0.26 | 0.61 | 1.01 | 0.39 | 0.52 | 1.18 | 1.83 | 0.93 | 1.52 | 0.73 | 1.48 | 1.60 | 1.30 |
| 3.95 | 1.22 | 0.56 | 1.43 | 1.52 | 1.82 | 1.19 | 1.88 | 0.78 | 0.28 | 0.58 | 0.93 | 0.71 | 0.67 | 1.04 | 1.57 | 1.33 | 1.81 | 0.73 | 1.48 | 1.64 | 1.49 |
| 4.05 | 1.69 | 0.60 | 1.28 | 1.69 | 1.53 | 1.33 | 1.66 | 0.73 | 0.30 | 0.66 | 0.90 | 0.74 | 1.04 | 1.23 | 1.84 | 1.68 | 1.92 | 0.99 | 1.45 | 1.25 | 1.04 |
| 4.15 | 1.45 | 0.56 | 1.57 | 1.90 | 1.71 | 1.48 | 1.47 | 0.64 | 0.31 | 0.61 | 0.86 | 0.58 | 1.36 | 1.32 | 2.22 | 1.99 | 1.81 | 1.00 | 1.23 | 1.88 | 0.61 |
| 4.25 | 1.35 | 0.62 | 1.69 | 1.92 | 1.46 | 1.50 | 1.30 | 0.63 | 0.35 | 0.68 | 0.91 | 1.06 | 1.63 | 1.53 | 2.18 | 2.19 | 1.80 | 1.10 | 0.98 | 1.61 | 1.18 |
| 4.35 | 1.76 | 0.60 | 1.60 | 1.96 | 1.49 | 1.18 | 1.19 | 0.60 | 0.39 | 0.66 | 0.96 | 0.78 | 1.71 | 1.44 | 2.16 | 2.14 | 1.85 | 1.09 | 1.07 | 1.57 | 1.45 |
| 4.45 | 0.99 | 0.60 | 1.80 | 1.86 | 1.52 | 1.21 | 1.03 | 0.57 | 0.44 | 0.74 | 0.84 | 0.94 | 2.05 | 1.54 | 1.98 | 2.19 | 1.71 | 1.16 | 0.85 | 1.07 | 1.18 |
| 4.55 | 0.95 | 0.65 | 1.67 | 1.85 | 1.48 | 1.89 | 0.94 | 0.60 | 0.49 | 0.71 | 0.87 | 1.23 | 2.18 | 1.22 | 1.95 | 2.01 | 1.67 | 1.15 | 0.92 | 1.59 | 0.92 |
| 4.65 | 1.45 | 0.69 | 1.52 | 1.83 | 1.28 | 1.50 | 0.87 | 0.61 | 0.58 | 0.77 | 0.86 | 1.28 | 2.12 | 1.60 | 2.36 | 1.95 | 1.60 | 1.16 | 0.84 | 1.36 | 0.98 |
| 4.75 | 1.27 | 0.73 | 1.75 | 1.85 | 1.32 | 1.34 | 0.81 | 0.60 | 0.65 | 0.79 | 0.87 | 1.34 | 2.04 | 0.96 | 2.45 | 1.73 | 1.51 | 1.05 | 0.88 | 1.10 | 1.41 |
| 4.85 | 0.95 | 0.76 | 1.53 | 1.67 | 1.34 | 1.53 | 0.78 | 0.61 | 0.74 | 0.85 | 0.91 | 1.13 | 2.00 | 1.22 | 2.03 | 1.59 | 1.42 | 1.06 | 0.67 | 1.11 | 1.81 |
| 4.95 | 1.19 | 0.80 | 1.49 | 1.55 | 1.07 | 1.11 | 0.76 | 0.65 | 0.79 | 0.90 | 0.93 | 1.47 | 1.79 | 1.18 | 1.93 | 1.56 | 1.37 | 1.02 | 0.98 | 1.14 | 0.94 |
| 5.05 | 1.02 | 0.83 | 1.36 | 1.52 | 0.99 | 1.04 | 0.78 | 0.62 | 0.87 | 0.92 | 0.92 | 1.36 | 1.75 | 1.14 | 1.58 | 1.47 | 1.24 | 0.86 | 0.92 | 1.22 | 1.26 |
| 5.15 | 1.08 | 0.87 | 1.32 | 1.39 | 1.07 | 0.92 | 0.82 | 0.70 | 0.95 | 0.99 | 0.85 | 1.14 | 1.58 | 1.22 | 1.76 | 1.41 | 1.21 | 1.03 | 0.76 | 1.07 | 1.36 |
| 5.25 | 0.79 | 0.97 | 1.35 | 1.30 | 1.02 | 1.12 | 0.88 | 0.74 | 1.01 | 1.05 | 0.87 | 1.29 | 1.53 | 1.05 | 1.87 | 1.26 | 1.12 | 0.88 | 0.81 | 0.92 | 1.77 |
| 5.35 | 0.96 | 0.97 | 1.24 | 1.17 | 0.90 | 0.87 | 0.91 | 0.78 | 1.10 | 1.12 | 0.84 | 1.36 | 1.44 | 0.95 | 1.26 | 1.09 | 1.07 | 1.01 | 0.65 | 1.00 | 2.22 |
| 5.45 | 0.73 | 1.06 | 1.37 | 1.10 | 0.78 | 0.91 | 0.89 | 0.80 | 1.13 | 1.17 | 0.95 | 1.34 | 1.37 | 1.09 | 1.48 | 0.95 | 0.89 | 1.07 | 0.63 | 0.94 | 1.36 |
| 5.55 | 0.88 | 1.11 | 1.08 | 0.91 | 0.90 | 1.17 | 0.87 | 0.87 | 1.22 | 1.23 | 0.98 | 1.20 | 1.32 | 0.99 | 1.24 | 0.83 | 0.85 | 0.86 | 0.67 | 1.14 | 1.31 |
| 5.65 | 0.95 | 1.18 | 1.17 | 0.85 | 0.69 | 0.86 | 0.80 | 0.90 | 1.26 | 1.25 | 1.04 | 1.21 | 1.12 | 0.98 | 1.03 | 0.73 | 0.82 | 0.96 | 0.78 | 1.03 | 1.13 |
| 5.75 | 0.74 | 1.24 | 0.92 | 0.77 | 0.89 | 1.07 | 0.76 | 1.04 | 1.34 | 1.33 | 0.99 | 1.20 | 1.07 | 0.92 | 0.88 | 0.60 | 0.77 | 0.89 | 0.76 | 0.89 | 1.09 |
| 5.85 | 0.56 | 1.25 | 0.92 | 0.71 | 0.71 | 1.05 | 0.75 | 1.07 | 1.39 | 1.31 | 1.00 | 1.01 | 0.96 | 0.77 | 1.01 | 0.50 | 0.74 | 0.94 | 0.70 | 0.91 | 1.73 |
| 5.95 | 0.56 | 1.33 | 0.91 | 0.71 | 0.78 | 0.87 | 0.76 | 1.09 | 1.42 | 1.32 | 1.05 | 0.90 | 0.95 | 0.88 | 0.94 | 0.49 | 0.75 | 0.91 | 0.77 | 1.05 | 1.26 |

At 940 K:

| r (Å) | Na–Na | Na–Cl | Na–K | Na–Ca | Na–Ag | Na–Hg | Cl–Cl | Cl–K | Cl–Ca | Cl–Ag | Cl–Hg | K–K | K–Ca | K–Ag | K–Hg | Ca–Ca | Ca–Ag | Ca–Hg | Ag–Ag | Ag–Hg | Hg–Hg |
| --- | --- | --- | --- | --- | --- | --- | --- | --- | --- | --- | --- | --- | --- | --- | --- | --- | --- | --- | --- | --- | --- |
| 2.15 | 0 | 0 | 0 | 0 | 0 | 0 | 0 | 0 | 0 | 0.04 | 0.16 | 0 | 0 | 0 | 0 | 0 | 0 | 0 | 0 | 0 | 0 |
| 2.25 | 0 | 0.06 | 0 | 0 | 0 | 0 | 0 | 0 | 0.01 | 0.59 | 1.20 | 0 | 0 | 0 | 0 | 0 | 0 | 0 | 0 | 0 | 0 |
| 2.35 | 0 | 0.47 | 0 | 0 | 0 | 0 | 0 | 0 | 0.18 | 2.04 | 2.08 | 0 | 0 | 0 | 0 | 0 | 0 | 0 | 0 | 0 | 1.95 |
| 2.45 | 0 | 1.67 | 0 | 0 | 0 | 0 | 0 | 0 | 1.26 | 3.60 | 2.36 | 0 | 0 | 0 | 0 | 0 | 0 | 0 | 0 | 0.48 | 10.16 |
| 2.55 | 0 | 2.60 | 0 | 0 | 0 | 0 | 0 | 0.06 | 3.65 | 3.71 | 1.56 | 0 | 0 | 0 | 0 | 0 | 0 | 0 | 0.19 | 1.86 | 18.89 |
| 2.65 | 0 | 3.35 | 0 | 0 | 0.03 | 0 | 0 | 0.30 | 5.66 | 3.16 | 1.36 | 0 | 0 | 0 | 0 | 0 | 0.01 | 0 | 0.45 | 3.79 | 16.32 |
| 2.75 | 0 | 3.20 | 0 | 0 | 0.10 | 0.07 | 0.01 | 0.89 | 5.84 | 2.50 | 1.08 | 0 | 0 | 0 | 0 | 0 | 0 | 0 | 0.55 | 4.57 | 7.33 |
| 2.85 | 0.07 | 2.94 | 0.03 | 0 | 0.20 | 0.20 | 0.02 | 1.67 | 4.58 | 1.74 | 1.09 | 0 | 0 | 0.09 | 0 | 0 | 0.01 | 0.03 | 0.90 | 2.90 | 2.99 |
| 2.95 | 0.06 | 2.43 | 0.03 | 0 | 0.30 | 0.38 | 0.11 | 2.43 | 3.10 | 1.43 | 0.91 | 0 | 0 | 0.06 | 0.19 | 0 | 0.03 | 0.03 | 1.21 | 1.85 | 1.50 |
| 3.05 | 0.06 | 1.80 | 0.12 | 0.02 | 0.31 | 0.29 | 0.28 | 2.72 | 2.05 | 1.13 | 0.94 | 0 | 0 | 0.16 | 0 | 0 | 0.08 | 0.08 | 1.29 | 3.04 | 0.48 |
| 3.15 | 0.05 | 1.44 | 0.06 | 0.07 | 0.62 | 0.61 | 0.58 | 2.64 | 1.30 | 0.92 | 0.93 | 0 | 0 | 0.28 | 0.33 | 0 | 0.19 | 0.08 | 1.53 | 1.70 | 0.88 |
| 3.25 | 0.31 | 1.21 | 0.10 | 0.06 | 0.71 | 0.26 | 0.97 | 2.40 | 0.89 | 0.83 | 0.99 | 0 | 0.01 | 0.40 | 0.16 | 0.01 | 0.37 | 0.08 | 1.55 | 1.91 | 1.25 |
| 3.35 | 0.19 | 1.03 | 0.19 | 0.22 | 0.93 | 0.54 | 1.41 | 2.06 | 0.61 | 0.73 | 0.87 | 0.05 | 0 | 0.57 | 0.49 | 0.03 | 0.53 | 0.12 | 1.68 | 2.55 | 0.79 |
| 3.45 | 0.64 | 0.80 | 0.25 | 0.39 | 1.02 | 0.65 | 1.76 | 1.65 | 0.46 | 0.62 | 0.95 | 0.05 | 0.04 | 0.63 | 0.74 | 0.07 | 0.77 | 0.24 | 1.29 | 2.15 | 1.28 |
| 3.55 | 0.48 | 0.73 | 0.56 | 0.60 | 1.06 | 0.74 | 2.01 | 1.53 | 0.37 | 0.66 | 0.90 | 0.04 | 0.10 | 0.83 | 0.79 | 0.18 | 0.94 | 0.30 | 1.57 | 1.89 | 1.57 |
| 3.65 | 0.90 | 0.67 | 0.70 | 0.90 | 1.39 | 1.07 | 2.09 | 1.25 | 0.32 | 0.67 | 0.90 | 0.12 | 0.13 | 1.13 | 1.07 | 0.36 | 1.09 | 0.23 | 1.29 | 2.09 | 1.32 |
| 3.75 | 0.70 | 0.61 | 0.99 | 1.02 | 1.39 | 0.97 | 2.11 | 1.04 | 0.32 | 0.58 | 0.98 | 0.51 | 0.27 | 1.26 | 1.09 | 0.60 | 1.30 | 0.59 | 1.58 | 1.69 | 1.26 |
| 3.85 | 0.67 | 0.68 | 1.06 | 1.46 | 1.16 | 1.04 | 1.99 | 0.94 | 0.31 | 0.61 | 0.82 | 0.44 | 0.53 | 1.34 | 1.27 | 0.95 | 1.45 | 0.51 | 1.38 | 2.03 | 1.04 |
| 3.95 | 0.60 | 0.55 | 1.39 | 1.54 | 1.34 | 1.09 | 1.81 | 0.84 | 0.29 | 0.60 | 0.85 | 0.32 | 0.70 | 1.22 | 1.83 | 1.32 | 1.46 | 0.65 | 1.75 | 2.46 | 1.54 |
| 4.05 | 0.94 | 0.59 | 1.19 | 1.92 | 1.56 | 1.24 | 1.65 | 0.73 | 0.33 | 0.63 | 0.88 | 0.57 | 0.95 | 1.35 | 1.34 | 1.54 | 1.55 | 0.75 | 1.57 | 2.21 | 1.62 |
| 4.15 | 0.99 | 0.61 | 1.55 | 1.95 | 1.55 | 1.02 | 1.50 | 0.73 | 0.34 | 0.63 | 0.87 | 0.41 | 1.03 | 1.64 | 1.18 | 1.82 | 1.66 | 0.85 | 1.39 | 2.09 | 2.16 |
| 4.25 | 0.73 | 0.58 | 1.92 | 2.00 | 1.72 | 1.09 | 1.32 | 0.68 | 0.37 | 0.64 | 0.85 | 0.70 | 1.49 | 1.70 | 1.79 | 1.95 | 1.61 | 0.94 | 1.31 | 2.27 | 3.28 |
| 4.35 | 1.13 | 0.64 | 1.77 | 1.99 | 1.36 | 0.95 | 1.22 | 0.65 | 0.40 | 0.66 | 0.82 | 0.55 | 1.73 | 1.56 | 1.77 | 2.06 | 1.71 | 0.98 | 1.27 | 2.09 | 0.94 |
| 4.45 | 0.91 | 0.63 | 1.79 | 1.85 | 1.41 | 0.83 | 1.10 | 0.68 | 0.45 | 0.72 | 0.89 | 0.81 | 1.89 | 1.61 | 1.49 | 2.08 | 1.61 | 0.95 | 1.12 | 2.11 | 1.99 |
| 4.55 | 1.14 | 0.63 | 1.84 | 2.06 | 1.11 | 1.06 | 0.99 | 0.61 | 0.50 | 0.68 | 0.84 | 1.01 | 1.89 | 1.59 | 1.43 | 1.88 | 1.53 | 0.98 | 1.33 | 1.74 | 1.70 |
| 4.65 | 0.89 | 0.66 | 1.63 | 1.87 | 1.31 | 1.09 | 0.92 | 0.67 | 0.57 | 0.74 | 0.87 | 0.61 | 1.94 | 1.41 | 1.47 | 1.81 | 1.30 | 1.00 | 1.24 | 1.76 | 1.82 |
| 4.75 | 1.19 | 0.69 | 1.53 | 1.76 | 1.11 | 1.00 | 0.86 | 0.62 | 0.63 | 0.77 | 0.96 | 0.97 | 1.92 | 1.43 | 1.63 | 1.72 | 1.35 | 1.03 | 1.24 | 1.87 | 2.13 |
| 4.85 | 0.91 | 0.73 | 1.56 | 1.68 | 1.22 | 0.98 | 0.81 | 0.71 | 0.70 | 0.84 | 0.91 | 0.93 | 1.90 | 1.45 | 1.73 | 1.70 | 1.29 | 0.98 | 1.04 | 1.57 | 1.96 |
| 4.95 | 0.87 | 0.84 | 1.75 | 1.55 | 1.20 | 1.05 | 0.79 | 0.67 | 0.79 | 0.86 | 0.93 | 1.01 | 1.90 | 1.22 | 1.41 | 1.59 | 1.22 | 1.04 | 1.04 | 1.99 | 1.79 |
| 5.05 | 0.73 | 0.81 | 1.51 | 1.51 | 0.95 | 0.75 | 0.83 | 0.73 | 0.86 | 0.88 | 0.96 | 1.04 | 1.81 | 1.12 | 1.55 | 1.51 | 1.10 | 0.97 | 1.05 | 1.72 | 1.81 |
| 5.15 | 1.12 | 0.84 | 1.72 | 1.38 | 1.08 | 0.70 | 0.85 | 0.70 | 0.91 | 0.96 | 0.93 | 0.99 | 1.70 | 1.19 | 1.53 | 1.51 | 1.06 | 0.98 | 0.95 | 1.67 | 2.23 |
| 5.25 | 0.76 | 0.91 | 1.46 | 1.29 | 0.98 | 0.64 | 0.87 | 0.79 | 0.99 | 1.05 | 0.89 | 1.20 | 1.63 | 1.16 | 1.64 | 1.42 | 1.03 | 1.01 | 0.90 | 1.44 | 1.83 |
| 5.35 | 0.83 | 0.98 | 1.19 | 1.20 | 0.91 | 0.83 | 0.90 | 0.82 | 1.06 | 1.06 | 0.93 | 1.13 | 1.57 | 1.10 | 1.19 | 1.22 | 0.92 | 1.08 | 0.91 | 1.74 | 1.62 |
| 5.45 | 0.85 | 1.05 | 1.05 | 1.14 | 0.91 | 0.79 | 0.90 | 0.84 | 1.12 | 1.13 | 0.93 | 1.22 | 1.53 | 0.98 | 1.33 | 1.10 | 0.83 | 0.94 | 0.94 | 1.17 | 1.48 |
| 5.55 | 0.80 | 1.08 | 1.32 | 0.92 | 0.79 | 0.73 | 0.87 | 0.89 | 1.19 | 1.17 | 1.03 | 0.80 | 1.38 | 1.03 | 1.00 | 0.91 | 0.77 | 0.91 | 0.78 | 1.27 | 1.57 |
| 5.65 | 0.76 | 1.17 | 1.04 | 0.87 | 0.89 | 0.69 | 0.83 | 0.87 | 1.29 | 1.24 | 0.94 | 0.93 | 1.35 | 0.95 | 1.07 | 0.82 | 0.74 | 0.84 | 0.70 | 1.69 | 1.72 |
| 5.75 | 0.80 | 1.25 | 1.23 | 0.78 | 0.81 | 0.73 | 0.79 | 0.99 | 1.33 | 1.23 | 1.05 | 1.03 | 1.18 | 0.96 | 1.15 | 0.67 | 0.73 | 0.92 | 0.72 | 1.45 | 0.87 |
| 5.85 | 0.67 | 1.26 | 1.07 | 0.77 | 0.71 | 0.75 | 0.77 | 1.09 | 1.36 | 1.31 | 1.02 | 0.90 | 1.08 | 0.98 | 1.06 | 0.62 | 0.72 | 0.86 | 0.78 | 1.43 | 1.48 |
| 5.95 | 0.78 | 1.26 | 0.94 | 0.72 | 0.72 | 0.88 | 0.75 | 1.10 | 1.41 | 1.25 | 1.08 | 0.98 | 0.97 | 0.85 | 1.10 | 0.57 | 0.62 | 0.92 | 0.83 | 1.24 | 1.98 |

At 1050 K:

| r (Å) | Na–Na | Na–Cl | Na–K | Na–Ca | Na–Ag | Na–Hg | Cl–Cl | Cl–K | Cl–Ca | Cl–Ag | Cl–Hg | K–K | K–Ca | K–Ag | K–Hg | Ca–Ca | Ca–Ag | Ca–Hg | Ag–Ag | Ag–Hg | Hg–Hg |
| --- | --- | --- | --- | --- | --- | --- | --- | --- | --- | --- | --- | --- | --- | --- | --- | --- | --- | --- | --- | --- | --- |
| 2.15 | 0 | 0.01 | 0 | 0 | 0 | 0 | 0 | 0 | 0 | 0.12 | 0.15 | 0 | 0 | 0 | 0 | 0 | 0 | 0 | 0 | 0 | 0 |
| 2.25 | 0 | 0.09 | 0 | 0 | 0 | 0 | 0 | 0 | 0.01 | 0.80 | 1.16 | 0 | 0 | 0 | 0 | 0 | 0 | 0 | 0 | 0 | 0 |
| 2.35 | 0 | 0.63 | 0 | 0 | 0 | 0 | 0 | 0 | 0.23 | 2.22 | 2.18 | 0 | 0 | 0 | 0 | 0 | 0 | 0 | 0 | 0 | 0.80 |
| 2.45 | 0 | 1.68 | 0 | 0 | 0 | 0 | 0 | 0.01 | 1.50 | 3.62 | 2.24 | 0 | 0 | 0 | 0 | 0 | 0 | 0 | 0.08 | 0.37 | 10.44 |
| 2.55 | 0 | 2.60 | 0 | 0 | 0 | 0 | 0 | 0.08 | 3.89 | 3.62 | 1.75 | 0 | 0 | 0 | 0 | 0 | 0 | 0 | 0.23 | 0.98 | 24.92 |
| 2.65 | 0 | 3.24 | 0 | 0 | 0.03 | 0 | 0 | 0.43 | 5.67 | 3.10 | 1.48 | 0 | 0 | 0 | 0 | 0 | 0 | 0 | 0.50 | 2.03 | 21.52 |
| 2.75 | 0 | 3.10 | 0 | 0 | 0.12 | 0 | 0.01 | 1.03 | 5.62 | 2.38 | 0.96 | 0 | 0 | 0 | 0 | 0 | 0.01 | 0 | 0.96 | 2.63 | 5.40 |
| 2.85 | 0 | 2.78 | 0 | 0.01 | 0.09 | 0.14 | 0.03 | 1.78 | 4.40 | 1.80 | 0.86 | 0.07 | 0 | 0.07 | 0 | 0 | 0.01 | 0.03 | 0.89 | 2.72 | 4.98 |
| 2.95 | 0 | 2.21 | 0.03 | 0.01 | 0.32 | 0.19 | 0.13 | 2.38 | 3.03 | 1.37 | 0.91 | 0 | 0 | 0.04 | 0.13 | 0 | 0.06 | 0.08 | 1.41 | 2.12 | 1.30 |
| 3.05 | 0 | 1.85 | 0.09 | 0 | 0.40 | 0.36 | 0.31 | 2.56 | 2.01 | 1.13 | 0.98 | 0 | 0 | 0.20 | 0.06 | 0 | 0.10 | 0.05 | 1.42 | 2.55 | 2.17 |
| 3.15 | 0.34 | 1.42 | 0.03 | 0.07 | 0.70 | 0.28 | 0.62 | 2.65 | 1.33 | 0.94 | 0.96 | 0 | 0 | 0.23 | 0.06 | 0 | 0.21 | 0.15 | 1.51 | 2.38 | 1.36 |
| 3.25 | 0.37 | 1.27 | 0.21 | 0.09 | 0.50 | 0.48 | 1.01 | 2.32 | 0.89 | 0.83 | 0.90 | 0.05 | 0.01 | 0.50 | 0.37 | 0.01 | 0.34 | 0.31 | 1.61 | 1.91 | 1.50 |
| 3.35 | 0.60 | 1.05 | 0.13 | 0.16 | 1.00 | 0.55 | 1.35 | 1.96 | 0.66 | 0.69 | 1.02 | 0.10 | 0.02 | 0.72 | 0.45 | 0.03 | 0.52 | 0.26 | 2.16 | 2.07 | 1.60 |
| 3.45 | 0.38 | 0.91 | 0.31 | 0.38 | 1.23 | 0.95 | 1.70 | 1.73 | 0.49 | 0.65 | 0.88 | 0 | 0.02 | 0.84 | 0.28 | 0.09 | 0.71 | 0.29 | 1.51 | 1.57 | 0.94 |
| 3.55 | 1.03 | 0.73 | 0.53 | 0.62 | 1.08 | 0.67 | 1.95 | 1.45 | 0.40 | 0.63 | 0.96 | 0.04 | 0.16 | 0.86 | 0.72 | 0.22 | 0.89 | 0.32 | 1.70 | 1.58 | 1.62 |
| 3.65 | 0.85 | 0.68 | 0.51 | 0.85 | 1.10 | 0.68 | 2.00 | 1.22 | 0.36 | 0.64 | 0.87 | 0.30 | 0.22 | 1.14 | 1.01 | 0.44 | 1.06 | 0.46 | 1.69 | 1.50 | 0.50 |
| 3.75 | 0.92 | 0.67 | 0.98 | 1.05 | 1.39 | 1.12 | 2.01 | 1.02 | 0.33 | 0.59 | 0.87 | 0.32 | 0.35 | 1.28 | 0.72 | 0.69 | 1.28 | 0.54 | 1.49 | 1.60 | 0.80 |
| 3.85 | 1.02 | 0.67 | 0.85 | 1.23 | 1.33 | 1.14 | 1.94 | 0.94 | 0.31 | 0.58 | 0.92 | 0.45 | 0.48 | 1.43 | 0.84 | 1.01 | 1.40 | 0.74 | 1.62 | 1.82 | 1.07 |
| 3.95 | 0.98 | 0.58 | 1.24 | 1.59 | 1.62 | 1.08 | 1.79 | 0.90 | 0.33 | 0.63 | 0.94 | 0.33 | 0.80 | 1.48 | 0.79 | 1.38 | 1.49 | 0.85 | 1.88 | 1.76 | 1.16 |
| 4.05 | 0.96 | 0.59 | 1.37 | 1.78 | 1.31 | 0.82 | 1.64 | 0.81 | 0.33 | 0.62 | 0.95 | 0.41 | 1.07 | 1.74 | 1.38 | 1.45 | 1.51 | 0.97 | 1.62 | 1.88 | 1.37 |
| 4.15 | 1.07 | 0.63 | 1.60 | 1.88 | 1.42 | 1.37 | 1.51 | 0.74 | 0.35 | 0.62 | 0.87 | 0.68 | 1.21 | 1.75 | 0.85 | 1.86 | 1.54 | 0.95 | 1.67 | 1.79 | 1.04 |
| 4.25 | 1.12 | 0.60 | 1.42 | 2.02 | 1.46 | 1.09 | 1.35 | 0.74 | 0.38 | 0.64 | 0.92 | 0.71 | 1.37 | 1.62 | 1.65 | 1.98 | 1.63 | 0.92 | 1.48 | 1.54 | 1.49 |
| 4.35 | 1.28 | 0.62 | 1.66 | 1.94 | 1.35 | 1.04 | 1.23 | 0.60 | 0.42 | 0.67 | 0.84 | 0.68 | 1.72 | 1.78 | 1.37 | 1.94 | 1.50 | 0.98 | 1.44 | 1.92 | 2.02 |
| 4.45 | 1.11 | 0.68 | 1.61 | 1.93 | 1.42 | 1.00 | 1.12 | 0.64 | 0.45 | 0.71 | 0.84 | 1.14 | 1.71 | 1.67 | 1.25 | 1.93 | 1.39 | 0.99 | 1.35 | 1.75 | 1.02 |
| 4.55 | 1.36 | 0.67 | 1.37 | 1.90 | 1.22 | 0.95 | 1.04 | 0.68 | 0.50 | 0.73 | 0.91 | 0.76 | 1.95 | 1.38 | 1.47 | 1.85 | 1.41 | 0.91 | 1.27 | 1.65 | 1.41 |
| 4.65 | 1.20 | 0.71 | 1.38 | 1.82 | 1.29 | 1.02 | 0.96 | 0.69 | 0.56 | 0.73 | 0.85 | 0.91 | 1.92 | 1.52 | 1.66 | 1.77 | 1.38 | 1.21 | 1.14 | 1.27 | 1.87 |
| 4.75 | 0.95 | 0.70 | 1.58 | 1.69 | 1.05 | 0.90 | 0.89 | 0.67 | 0.63 | 0.79 | 0.87 | 1.00 | 1.88 | 1.40 | 1.40 | 1.70 | 1.33 | 1.15 | 1.12 | 1.40 | 1.89 |
| 4.85 | 1.06 | 0.76 | 1.31 | 1.72 | 1.19 | 1.10 | 0.88 | 0.66 | 0.68 | 0.80 | 0.93 | 1.10 | 1.84 | 1.40 | 1.39 | 1.60 | 1.29 | 1.22 | 1.12 | 1.50 | 1.05 |
| 4.95 | 0.76 | 0.82 | 1.41 | 1.65 | 1.03 | 1.10 | 0.84 | 0.66 | 0.77 | 0.87 | 0.97 | 1.03 | 1.84 | 1.59 | 1.31 | 1.51 | 1.20 | 1.20 | 1.08 | 1.35 | 1.47 |
| 5.05 | 0.86 | 0.84 | 1.50 | 1.50 | 1.03 | 1.15 | 0.85 | 0.69 | 0.82 | 0.93 | 0.96 | 1.12 | 1.80 | 1.30 | 1.92 | 1.54 | 1.07 | 1.17 | 1.00 | 1.13 | 1.41 |
| 5.15 | 0.98 | 0.88 | 1.42 | 1.41 | 0.88 | 1.23 | 0.85 | 0.76 | 0.90 | 0.99 | 0.91 | 1.17 | 1.72 | 1.51 | 1.44 | 1.37 | 1.10 | 1.12 | 1.05 | 1.20 | 1.70 |
| 5.25 | 0.65 | 0.96 | 1.36 | 1.35 | 0.88 | 0.94 | 0.89 | 0.78 | 0.98 | 1.03 | 0.88 | 0.82 | 1.66 | 1.31 | 1.29 | 1.35 | 1.03 | 1.07 | 1.00 | 1.42 | 1.39 |
| 5.35 | 0.65 | 0.98 | 1.23 | 1.20 | 0.81 | 0.94 | 0.89 | 0.79 | 1.01 | 1.10 | 0.96 | 1.06 | 1.49 | 1.28 | 1.24 | 1.20 | 0.92 | 1.04 | 0.95 | 1.26 | 0.71 |
| 5.45 | 0.74 | 1.01 | 1.25 | 1.18 | 0.82 | 0.82 | 0.88 | 0.85 | 1.11 | 1.14 | 0.96 | 0.81 | 1.42 | 1.17 | 1.33 | 1.03 | 0.92 | 1.17 | 0.91 | 1.19 | 1.29 |
| 5.55 | 0.62 | 1.09 | 1.18 | 1.07 | 0.74 | 0.66 | 0.85 | 0.94 | 1.20 | 1.15 | 0.98 | 0.93 | 1.34 | 1.06 | 1.04 | 0.91 | 0.79 | 0.94 | 0.81 | 1.14 | 1.03 |
| 5.65 | 0.72 | 1.12 | 1.07 | 0.95 | 0.70 | 0.83 | 0.81 | 0.96 | 1.23 | 1.21 | 1.00 | 0.81 | 1.23 | 1.05 | 1.34 | 0.82 | 0.80 | 1.19 | 0.90 | 1.07 | 1.13 |
| 5.75 | 0.71 | 1.20 | 1.02 | 0.86 | 0.79 | 0.78 | 0.78 | 1.01 | 1.32 | 1.25 | 1.02 | 0.84 | 1.24 | 1.04 | 0.89 | 0.70 | 0.74 | 0.96 | 0.82 | 0.83 | 0.88 |
| 5.85 | 0.51 | 1.23 | 0.83 | 0.84 | 0.72 | 1.20 | 0.77 | 1.07 | 1.34 | 1.21 | 1.00 | 0.95 | 1.09 | 0.95 | 1.10 | 0.60 | 0.69 | 1.04 | 0.80 | 0.85 | 0.85 |
| 5.95 | 0.48 | 1.31 | 0.88 | 0.78 | 0.78 | 0.94 | 0.77 | 1.12 | 1.38 | 1.25 | 1.01 | 0.84 | 0.96 | 0.88 | 0.83 | 0.54 | 0.72 | 1.00 | 0.90 | 1.23 | 1.15 |

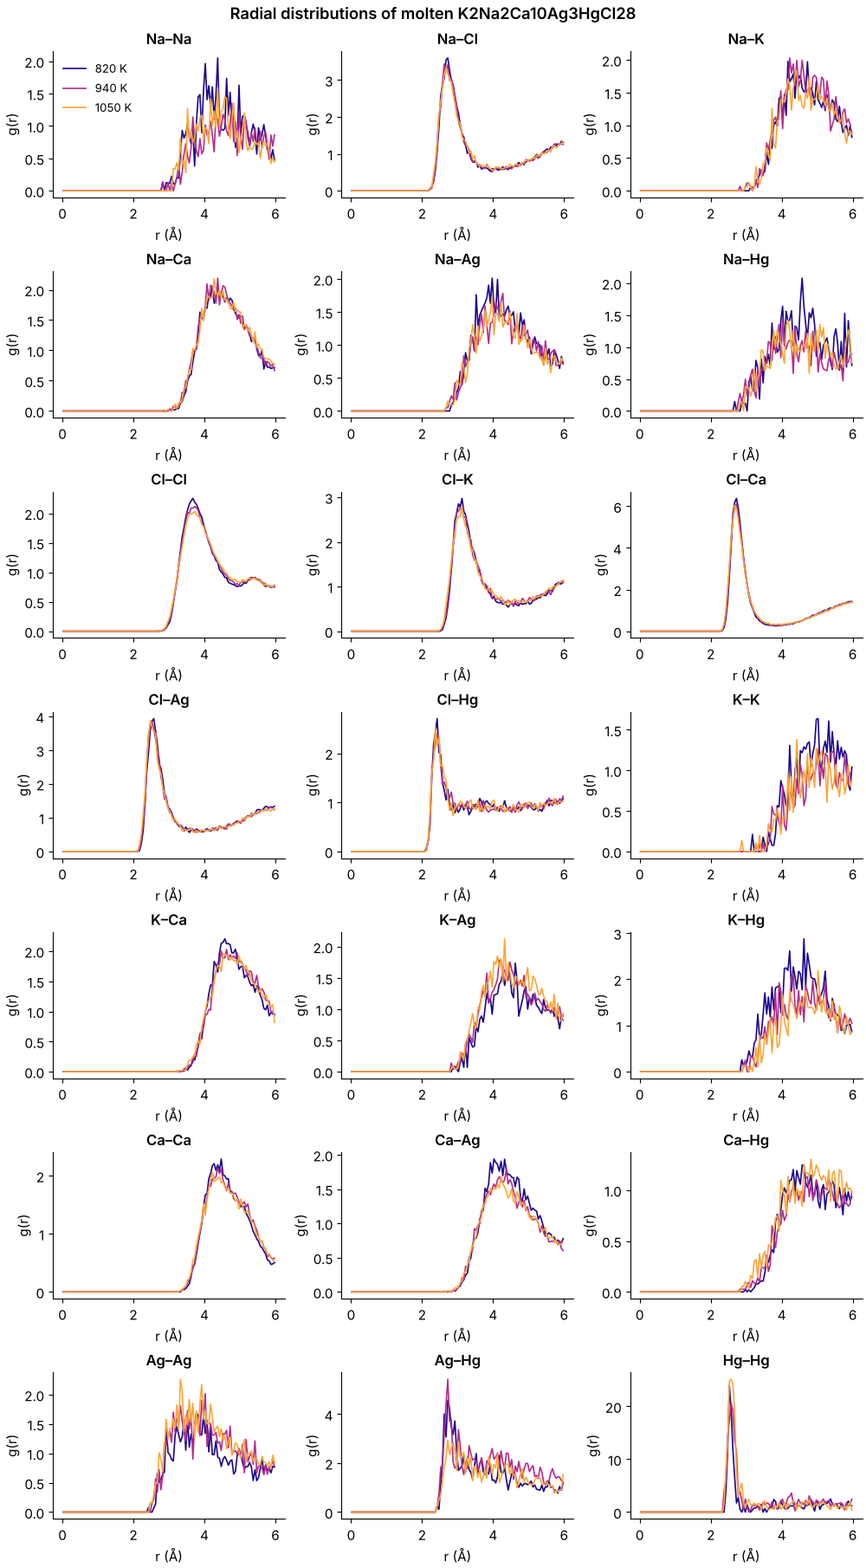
The radial distribution of each pair of elements in molten K2Na2Ca10Ag3HgCl28, at 820, 940 and 1050 K.

The number of neighbours is the integral of 4πr²ρ g(r) out to the minimum after the first peak, on the finer steps. A peak under 0.8 doesn't count, and a pair is left out unless g(r), smoothed, then falls to under 1 and under 0.6 of the peak within the range gathered.

| T (K) | Pair | Peak (Å) | Height | Minimum (Å) | Of the second round the first | Of the first round the second |
| --- | --- | --- | --- | --- | --- | --- |
| 820 | Na–Cl | 2.73 | 3.6 | 3.95 | 5.89 | 0.42 |
| 940 | Na–Cl | 2.62 | 3.4 | 4.00 | 5.84 | 0.42 |
| 1050 | Na–Cl | 2.68 | 3.3 | 4.00 | 5.70 | 0.41 |
| 1050 | Na–Ag | 3.98 | 1.7 | 5.65 | 1.44 | 0.96 |
| 940 | Na–Hg | 4.03 | 1.4 | 5.65 | 0.40 | 0.80 |
| 1050 | Na–Hg | 4.17 | 1.4 | 5.55 | 0.40 | 0.80 |
| 820 | Cl–K | 3.12 | 3.0 | 4.45 | 0.55 | 7.69 |
| 940 | Cl–K | 3.08 | 2.8 | 4.60 | 0.57 | 7.94 |
| 1050 | Cl–K | 3.12 | 2.8 | 4.40 | 0.51 | 7.13 |
| 820 | Cl–Ca | 2.73 | 6.4 | 3.85 | 2.29 | 6.40 |
| 940 | Cl–Ca | 2.73 | 6.1 | 3.95 | 2.28 | 6.38 |
| 1050 | Cl–Ca | 2.68 | 6.0 | 3.85 | 2.20 | 6.15 |
| 820 | Cl–Ag | 2.58 | 3.9 | 3.95 | 0.59 | 5.52 |
| 940 | Cl–Ag | 2.53 | 3.8 | 3.85 | 0.54 | 5.06 |
| 1050 | Cl–Ag | 2.48 | 3.9 | 3.80 | 0.52 | 4.83 |
| 820 | Cl–Hg | 2.43 | 2.7 | 3.35 | 0.10 | 2.74 |
| 940 | Cl–Hg | 2.43 | 2.4 | 4.35 | 0.22 | 6.05 |
| 1050 | Cl–Hg | 2.38 | 2.5 | 2.90 | 0.06 | 1.67 |
| 820 | Ag–Ag | 3.43 | 1.6 | 5.50 | 1.35 | 1.35 |
| 820 | Hg–Hg | 2.53 | 24.0 | 3.60 | 0.29 | 0.29 |
| 940 | Hg–Hg | 2.58 | 20.5 | 3.15 | 0.37 | 0.37 |
| 1050 | Hg–Hg | 2.58 | 25.1 | 3.70 | 0.51 | 0.51 |

### Diffusion

The mean squared displacement of Na, in Å²:

| Time (ps) | 820 K | 940 K | 1050 K |
| --- | --- | --- | --- |
| 0.1 | 0.54 | 0.60 | 0.69 |
| 0.2 | 1.07 | 1.23 | 1.45 |
| 0.3 | 1.41 | 1.67 | 2.00 |
| 0.4 | 1.65 | 2.03 | 2.46 |
| 0.7 | 2.25 | 2.95 | 3.68 |
| 1.2 | 3.07 | 4.25 | 5.51 |
| 1.9 | 4.01 | 5.89 | 7.88 |
| 3.1 | 5.43 | 8.76 | 11.71 |
| 5.0 | 7.44 | 13.40 | 17.71 |
| 7.5 | 10.38 | 20.31 | 25.71 |
| 10.0 | 12.66 | 26.94 | 33.50 |
| 12.5 | 14.97 | 34.37 | 39.37 |
| 15.0 | 16.65 | 43.55 | 46.53 |
| 17.5 | 18.62 | 50.03 | 55.35 |
| 20.0 | 20.46 | 56.88 | 62.77 |

The mean squared displacement of Cl, in Å²:

| Time (ps) | 820 K | 940 K | 1050 K |
| --- | --- | --- | --- |
| 0.1 | 0.32 | 0.37 | 0.41 |
| 0.2 | 0.58 | 0.70 | 0.81 |
| 0.3 | 0.76 | 0.94 | 1.11 |
| 0.4 | 0.89 | 1.14 | 1.36 |
| 0.7 | 1.17 | 1.62 | 2.02 |
| 1.2 | 1.52 | 2.31 | 2.97 |
| 1.9 | 1.97 | 3.22 | 4.24 |
| 3.1 | 2.71 | 4.75 | 6.36 |
| 5.0 | 3.82 | 7.12 | 9.84 |
| 7.5 | 5.24 | 10.45 | 14.53 |
| 10.0 | 6.54 | 13.74 | 18.95 |
| 12.5 | 7.93 | 17.03 | 23.09 |
| 15.0 | 9.23 | 20.33 | 27.57 |
| 17.5 | 10.67 | 23.37 | 31.82 |
| 20.0 | 11.82 | 26.41 | 35.71 |

The mean squared displacement of K, in Å²:

| Time (ps) | 820 K | 940 K | 1050 K |
| --- | --- | --- | --- |
| 0.1 | 0.39 | 0.43 | 0.50 |
| 0.2 | 0.90 | 1.03 | 1.21 |
| 0.3 | 1.23 | 1.45 | 1.74 |
| 0.4 | 1.45 | 1.75 | 2.14 |
| 0.7 | 1.94 | 2.50 | 3.12 |
| 1.2 | 2.49 | 3.50 | 4.52 |
| 1.9 | 3.13 | 4.84 | 6.39 |
| 3.1 | 4.18 | 6.69 | 9.56 |
| 5.0 | 5.71 | 9.90 | 14.87 |
| 7.5 | 7.43 | 14.45 | 22.17 |
| 10.0 | 8.88 | 19.74 | 30.10 |
| 12.5 | 10.72 | 24.55 | 35.97 |
| 15.0 | 11.50 | 29.55 | 44.60 |
| 17.5 | 13.17 | 35.04 | 53.08 |
| 20.0 | 14.50 | 39.66 | 59.42 |

The mean squared displacement of Ca, in Å²:

| Time (ps) | 820 K | 940 K | 1050 K |
| --- | --- | --- | --- |
| 0.1 | 0.23 | 0.27 | 0.31 |
| 0.2 | 0.42 | 0.51 | 0.59 |
| 0.3 | 0.53 | 0.67 | 0.81 |
| 0.4 | 0.62 | 0.82 | 1.00 |
| 0.7 | 0.83 | 1.18 | 1.51 |
| 1.2 | 1.07 | 1.69 | 2.24 |
| 1.9 | 1.36 | 2.35 | 3.21 |
| 3.1 | 1.87 | 3.39 | 4.82 |
| 5.0 | 2.59 | 4.98 | 7.29 |
| 7.5 | 3.62 | 7.13 | 10.58 |
| 10.0 | 4.54 | 9.27 | 13.62 |
| 12.5 | 5.40 | 11.33 | 16.35 |
| 15.0 | 6.30 | 13.48 | 19.38 |
| 17.5 | 7.36 | 15.51 | 22.54 |
| 20.0 | 8.19 | 17.24 | 25.76 |

The mean squared displacement of Ag, in Å²:

| Time (ps) | 820 K | 940 K | 1050 K |
| --- | --- | --- | --- |
| 0.1 | 0.16 | 0.18 | 0.21 |
| 0.2 | 0.53 | 0.60 | 0.68 |
| 0.3 | 0.97 | 1.11 | 1.28 |
| 0.4 | 1.39 | 1.62 | 1.89 |
| 0.7 | 2.32 | 2.87 | 3.47 |
| 1.2 | 3.20 | 4.37 | 5.48 |
| 1.9 | 4.29 | 6.18 | 8.15 |
| 3.1 | 5.99 | 9.23 | 12.79 |
| 5.0 | 8.35 | 13.80 | 20.52 |
| 7.5 | 11.18 | 19.94 | 31.08 |
| 10.0 | 13.57 | 25.28 | 41.20 |
| 12.5 | 15.91 | 30.11 | 49.93 |
| 15.0 | 17.94 | 35.62 | 59.31 |
| 17.5 | 20.24 | 39.71 | 66.66 |
| 20.0 | 22.67 | 44.25 | 76.41 |

The mean squared displacement of Hg, in Å²:

| Time (ps) | 820 K | 940 K | 1050 K |
| --- | --- | --- | --- |
| 0.1 | 0.09 | 0.10 | 0.12 |
| 0.2 | 0.30 | 0.35 | 0.40 |
| 0.3 | 0.58 | 0.68 | 0.79 |
| 0.4 | 0.89 | 1.04 | 1.22 |
| 0.7 | 1.70 | 2.04 | 2.48 |
| 1.2 | 2.42 | 3.29 | 4.00 |
| 1.9 | 3.06 | 4.70 | 5.52 |
| 3.1 | 4.24 | 7.24 | 7.72 |
| 5.0 | 5.94 | 11.29 | 10.88 |
| 7.5 | 8.38 | 16.39 | 14.08 |
| 10.0 | 11.09 | 19.96 | 16.48 |
| 12.5 | 13.63 | 22.93 | 18.61 |
| 15.0 | 16.44 | 26.42 | 21.56 |
| 17.5 | 19.95 | 30.64 | 26.44 |
| 20.0 | 21.01 | 34.77 | 29.09 |

D is a sixth of the slope between a tenth and four tenths of the run, with an error from resampling the atoms. The table has it in 10⁻⁵ cm²/s, which is a tenth of an Å²/ps.

| Element | 820 K | 940 K | 1050 K |
| --- | --- | --- | --- |
| Na | 1.41 ± 0.31 | 4.90 ± 0.88 | 4.93 ± 0.68 |
| Cl | 0.89 ± 0.05 | 2.14 ± 0.09 | 2.87 ± 0.12 |
| K | 0.96 ± 0.18 | 3.33 ± 0.56 | 4.99 ± 0.65 |
| Ca | 0.62 ± 0.05 | 1.37 ± 0.09 | 2.02 ± 0.14 |
| Ag | 1.55 ± 0.23 | 3.35 ± 0.46 | 6.10 ± 0.97 |
| Hg | 1.75 ± 0.35 | 2.50 ± 0.35 | 2.00 ± 0.38 |

### Ionic conductivity

If the ions moved independently with their nominal charges, σ would be Σ N q² D / (V kT), which is 16.02 S/cm when q is in e, D in Å²/ps, V in Å³ and kT in eV. At 820 K that is 16.02 × (16 × 1² × 0.1414 + 224 × 1² × 0.0892 + 16 × 1² × 0.0961 + 80 × 2² × 0.0618 + 24 × 1² × 0.1554 + 8 × 1² × 0.1750)/(10838 × 0.0707) = 1.02 S/cm. Ions that are bound in a complex move together and carry less. So the second value uses the growth of the squared total dipole, Σ q r, between 1 and 3 ps, in the place of 6 t Σ N q² D. Its error is from five blocks.

| T (K) | Independent (S/cm) | Dipole's growth over 6 t V (e²/Å ps) | Together (S/cm) |
| --- | --- | --- | --- |
| 820 | 1.02 ± 0.04 | 2.99e-3 ± 6.17e-4 | 0.68 ± 0.14 |
| 940 | 2.03 ± 0.07 | 9.58e-3 ± 3.12e-3 | 1.90 ± 0.62 |
| 1050 | 2.48 ± 0.09 | 1.44e-2 ± 3.34e-3 | 2.56 ± 0.59 |

### Viscosity

The viscosity is V/kT times the integral of a shear stress's correlation with itself. Five independent shear stresses were followed, each in two halves of the run, and the error is the standard error of those ten. The table has the integral in mPa s against its upper limit.

| Limit (ps) | 820 K | 940 K | 1050 K |
| --- | --- | --- | --- |
| 0.2 | 1.44 ± 0.12 | 1.15 ± 0.08 | 0.86 ± 0.06 |
| 0.4 | 2.08 ± 0.23 | 1.65 ± 0.15 | 1.05 ± 0.10 |
| 0.6 | 2.54 ± 0.32 | 2.04 ± 0.23 | 1.16 ± 0.14 |
| 0.8 | 2.98 ± 0.40 | 2.33 ± 0.31 | 1.25 ± 0.17 |
| 1.0 | 3.40 ± 0.46 | 2.57 ± 0.39 | 1.32 ± 0.19 |
| 1.2 | 3.72 ± 0.54 | 2.76 ± 0.48 | 1.38 ± 0.23 |
| 1.4 | 4.00 ± 0.63 | 2.93 ± 0.55 | 1.39 ± 0.27 |
| 1.6 | 4.29 ± 0.71 | 3.10 ± 0.62 | 1.38 ± 0.31 |
| 1.8 | 4.53 ± 0.80 | 3.23 ± 0.69 | 1.39 ± 0.34 |
| 2.0 | 4.72 ± 0.87 | 3.29 ± 0.75 | 1.36 ± 0.37 |
| 2.2 | 4.99 ± 0.96 | 3.46 ± 0.79 | 1.37 ± 0.39 |
| 2.4 | 5.24 ± 1.05 | 3.54 ± 0.79 | 1.40 ± 0.41 |
| 2.6 | 5.43 ± 1.13 | 3.61 ± 0.79 | 1.46 ± 0.41 |
| 2.8 | 5.58 ± 1.21 | 3.67 ± 0.79 | 1.49 ± 0.40 |
| 3.0 | 5.81 ± 1.27 | 3.71 ± 0.78 | 1.50 ± 0.39 |
| 3.2 | 6.05 ± 1.32 | 3.76 ± 0.78 | 1.52 ± 0.39 |
| 3.4 | 6.29 ± 1.37 | 3.79 ± 0.79 | 1.51 ± 0.39 |
| 3.6 | 6.59 ± 1.44 | 3.81 ± 0.83 | 1.44 ± 0.39 |
| 3.8 | 6.88 ± 1.50 | 3.83 ± 0.87 | 1.37 ± 0.38 |
| 4.0 | 7.24 ± 1.56 | 3.78 ± 0.92 | 1.38 ± 0.38 |

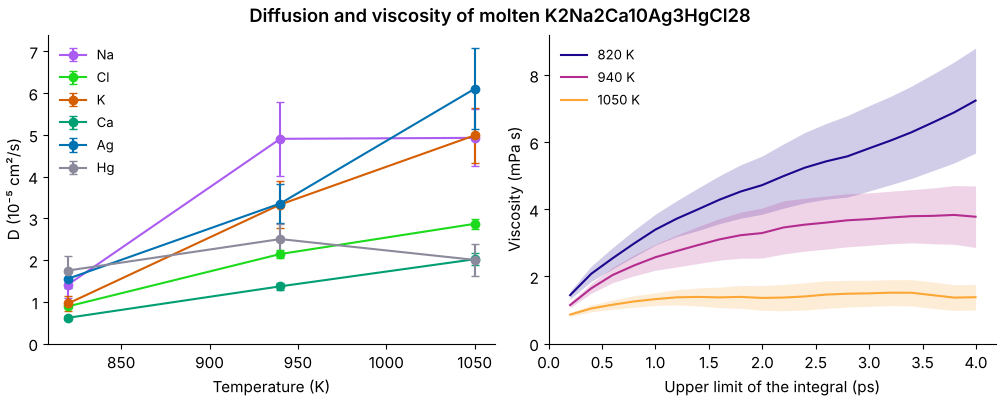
Each element's diffusion coefficient in molten K2Na2Ca10Ag3HgCl28 against temperature (left), and the Green–Kubo integral of its shear stress with its standard error (right). Its noise grows with the limit, so a viscosity is read from the first stretch that rises by under 15%, if there is one, and leaves out any later drift.

Noise grows with the limit, so the value taken is the mean over the first stretch, from 0.6, 1, 1.4 or 2 ps to twice that, in which the integral rises by under 15%. Half that stretch's change is added to its error in quadrature. Failing such a stretch the last is used, and gives only a lower limit if the rise is larger than the error. At 820 K it is over 5.89 ± 1.77 mPa s, from 2 to 4 ps. At 940 K it is 3.66 ± 0.84 mPa s, from 2 to 4 ps. At 1050 K it is 1.37 ± 0.28 mPa s, from 1 to 2 ps.

## Field gradients at the nuclei of K2Na2Ca10Ag3HgCl28, polymorph F1

A nucleus with a spin above 1/2 isn't spherical, so its energy depends on its direction in the gradient of the electric field at its site. That gradient is a traceless tensor, zero at a cubic site, and comes mostly from the atom's own p and d electrons close to the nucleus. It is therefore a sensitive mark of how a site is bonded. Its principal values are ordered so that |Vxx| ≤ |Vyy| ≤ |Vzz|, and it is described by Vzz and the asymmetry η = |Vxx − Vyy|/|Vzz|. The sign of Vzz means little where η is near 1.

VASP finds the tensor from the all-electron density that the PAW method rebuilds inside each atom. The structures are held as they were relaxed in r²SCAN+rVV10, and the dispersion term, which hardly touches the density, is left out here. Each run is made in r²SCAN and again in LAK, a meta-GGA of another design, and the difference is the error bar. Each functional has its own zero of total energy, so the two energies can't be compared. The bar shows how far a value hangs on the functional, and leaves out the error of the structure, vibrations and spin–orbit coupling. Like atoms' values are averaged. A gradient under 0.005×10²¹ V/m² is within the numerical noise, and gets no η or coupling. 

The coupling C_Q = eQVzz/h sets the levels of H = h C_Q [3Iz² − I(I + 1) + η(Ix² − Iy²)]/(4I(2I − 1)), whose transitions in no magnetic field are the lines of quadrupole resonance. Nuclear constants, which are inputs: ²³Na, spin 3/2, Q = 104 mb; ³⁵Cl, spin 3/2, Q = -81.7 mb; ³⁹K, spin 3/2, Q = 60.3 mb; ⁴³Ca, spin 7/2, Q = -40.8 mb; ²⁰¹Hg, spin 3/2, Q = 387 mb. The usual NMR nuclei of Ag have no quadrupole moment, so their gradients split no NMR line.

Ordering of polymorph F1: F1-1, P1, 46 atoms, standing for orderings with 100% of the polymorph's weight at 300 K.

Spins in F1-1 are parallel (ferromagnetic), as relaxed, which need not be the lowest order. No phase here has a Hubbard U.

For reference, CaCl2, KCaCl3, AgCl, NaCl and HgCl are relaxed in the same way and put through the same calculation. They made up the lowest mixture of competing phases at 0 K in the learned potential of the structure search. DFT may favour another mixture, so a sample that split could hold other phases, with other spectra.

### K2Na2Ca10Ag3HgCl28, polymorph F1, ordering F1-1

Within 0.02 Å its space group is P1, and its cell of 46 atoms has these vectors in Å, which fix x, y and z: a₁ = (8.7470, -0.0071, 0.0124); a₂ = (-1.9801, 11.6678, 0.0050); a₃ = (-1.1080, -3.6928, 11.4816). Each atom's number in VASP's tables for this cell (a supercell has its own), its site and its fractional coordinates are:

```
  1 Na1   0.67649 0.02137 0.39140
  2 Na2   0.43269 0.00077 0.99435
  3 Cl1   0.51718 0.58723 0.74700
  4 Cl2   0.59709 0.49568 0.02331
  5 Cl3   0.42711 0.15950 0.83898
  6 Cl4   0.23350 0.52254 0.18534
  7 Cl5   0.84117 0.25494 0.00947
  8 Cl6   0.20907 0.77400 0.44222
  9 Cl7   0.35280 0.00895 0.30954
 10 Cl8   0.24507 0.85379 0.74430
 11 Cl9   0.98282 0.99621 0.44264
 12 Cl10  0.81825 0.74456 0.58535
 13 Cl11  0.06196 0.50174 0.57738
 14 Cl12  0.48346 0.24405 0.16272
 15 Cl13  0.18275 0.43316 0.85586
 16 Cl14  0.60665 0.76600 0.28672
 17 Cl15  0.01591 0.08861 0.74559
 18 Cl16  0.11556 0.00092 0.02088
 19 Cl17  0.92763 0.66173 0.83461
 20 Cl18  0.72571 0.02185 0.17325
 21 Cl19  0.34911 0.76829 0.01013
 22 Cl20  0.70723 0.27217 0.44227
 23 Cl21  0.84700 0.50864 0.30219
 24 Cl22  0.74333 0.35139 0.74228
 25 Cl23  0.48469 0.49554 0.44564
 26 Cl24  0.31564 0.24300 0.58404
 27 Cl25  0.55751 0.99887 0.57979
 28 Cl26  0.98870 0.75888 0.16789
 29 Cl27  0.67942 0.93322 0.85876
 30 Cl28  0.10265 0.26191 0.28591
 31 K1    0.18970 0.26172 0.01360
 32 K2    0.69153 0.75603 0.01250
 33 Ca1   0.89562 0.75276 0.37715
 34 Ca2   0.45757 0.37964 0.80263
 35 Ca3   0.25488 0.01287 0.60411
 36 Ca4   0.22563 0.63439 0.78636
 37 Ca5   0.79559 0.26267 0.22861
 38 Ca6   0.39236 0.25205 0.37512
 39 Ca7   0.95932 0.88442 0.80671
 40 Ca8   0.75696 0.51452 0.60654
 41 Ca9   0.72279 0.13114 0.78279
 42 Ca10  0.29899 0.76413 0.22627
 43 Ag1   0.17813 0.52310 0.39594
 44 Ag2   0.53449 0.50551 0.23373
 45 Ag3   0.03131 0.00917 0.22663
 46 Hg1   0.92477 0.50105 0.01154
```

| Site | Atoms in the cell | Neighbours (within 1.2 times either atom's nearest, as they are or scaled by covalent radii, with no atom but hydrogen between; a cation among anions lists only those) |
| --- | --- | --- |
| Na1 | 1 | 6 Cl at 2.65–2.88 Å |
| Na2 | 1 | 7 Cl at 2.79–3.17 Å |
| Cl1 | 1 | 3 Ca at 2.71–2.91 Å; 1 K at 3.33 Å |
| Cl2 | 1 | 1 Ag at 2.63 Å; 1 Ca at 2.70 Å; 1 Hg at 2.87 Å; 1 K at 3.10 Å |
| Cl3 | 1 | 3 Ca at 2.74–2.99 Å; 1 Na at 3.02 Å; 1 K at 3.23 Å |
| Cl4 | 1 | 2 Ag at 2.64–2.70 Å; 1 Ca at 2.71 Å; 1 K at 3.13 Å; 1 Hg at 3.20 Å |
| Cl5 | 1 | 2 Ca at 2.70–2.73 Å; 1 Hg at 2.87 Å; 1 K at 3.03 Å |
| Cl6 | 1 | 3 Ca at 2.73–2.88 Å; 1 Ag at 2.82 Å |
| Cl7 | 1 | 2 Ca at 2.71–2.72 Å; 1 Na at 2.88 Å; 1 Ag at 2.90 Å |
| Cl8 | 1 | 3 Ca at 2.73–2.87 Å; 1 Na at 3.17 Å |
| Cl9 | 1 | 2 Ca at 2.71–2.88 Å; 1 Ag at 2.73 Å; 1 Na at 2.78 Å |
| Cl10 | 1 | 3 Ca at 2.69–2.77 Å |
| Cl11 | 1 | 1 Ag at 2.56 Å; 2 Ca at 2.69–2.75 Å |
| Cl12 | 1 | 2 Ca at 2.73–2.74 Å; 1 Ag at 2.91 Å; 1 Na at 2.95 Å; 1 K at 3.08 Å |
| Cl13 | 1 | 2 Ca at 2.67–2.72 Å; 1 Hg at 3.13 Å; 1 K at 3.16 Å |
| Cl14 | 1 | 2 Ca at 2.71–2.72 Å; 1 Na at 2.86 Å; 1 Ag at 2.91 Å; 1 K at 3.44 Å |
| Cl15 | 1 | 3 Ca at 2.70–2.92 Å; 1 K at 3.36 Å |
| Cl16 | 1 | 1 Ag at 2.64 Å; 1 Ca at 2.68 Å; 1 Na at 2.82 Å; 1 K at 3.07 Å |
| Cl17 | 1 | 3 Ca at 2.72–2.92 Å; 1 K at 3.22 Å; 1 Hg at 3.24 Å |
| Cl18 | 1 | 1 Ca at 2.68 Å; 1 Na at 2.72 Å; 1 Ag at 2.73 Å; 1 Na at 3.13 Å; 1 K at 3.14 Å |
| Cl19 | 1 | 2 Ca at 2.71–2.73 Å; 1 Na at 2.79 Å; 1 K at 3.02 Å |
| Cl20 | 1 | 3 Ca at 2.74–2.92 Å; 1 Na at 2.81 Å |
| Cl21 | 1 | 2 Ca at 2.72–2.73 Å; 2 Ag at 2.78–2.97 Å |
| Cl22 | 1 | 3 Ca at 2.71–2.87 Å; 1 Hg at 3.34 Å |
| Cl23 | 1 | 2 Ag at 2.67–2.79 Å; 2 Ca at 2.72–2.87 Å |
| Cl24 | 1 | 3 Ca at 2.70–2.77 Å |
| Cl25 | 1 | 2 Ca at 2.64–2.72 Å; 1 Na at 2.65 Å |
| Cl26 | 1 | 2 Ca at 2.73–2.75 Å; 1 Ag at 2.79 Å; 1 Hg at 3.03 Å; 1 K at 3.06 Å |
| Cl27 | 1 | 2 Ca at 2.70–2.73 Å; 1 Na at 2.91 Å; 1 K at 3.18 Å |
| Cl28 | 1 | 2 Ca at 2.70–2.72 Å; 2 Ag at 2.81–2.93 Å; 1 K at 3.45 Å |
| K1 | 1 | 8 Cl at 3.03–3.45 Å |
| K2 | 1 | 8 Cl at 3.02–3.44 Å |
| Ca1 | 1 | 6 Cl at 2.69–2.75 Å |
| Ca2 | 1 | 6 Cl at 2.67–2.74 Å |
| Ca3 | 1 | 7 Cl at 2.72–2.99 Å |
| Ca4 | 1 | 6 Cl at 2.69–2.77 Å |
| Ca5 | 1 | 6 Cl at 2.68–2.74 Å |
| Ca6 | 1 | 6 Cl at 2.70–2.75 Å |
| Ca7 | 1 | 6 Cl at 2.68–2.76 Å |
| Ca8 | 1 | 7 Cl at 2.75–2.92 Å |
| Ca9 | 1 | 6 Cl at 2.64–2.78 Å |
| Ca10 | 1 | 6 Cl at 2.71–2.77 Å |
| Ag1 | 1 | 6 Cl at 2.56–2.97 Å |
| Ag2 | 1 | 6 Cl at 2.63–2.91 Å |
| Ag3 | 1 | 6 Cl at 2.64–2.90 Å |
| Hg1 | 1 | 7 Cl at 2.87–3.34 Å |

The main run is in r²SCAN, on a 3×2×2 mesh of k-points. Its settings, its last cycles and its gradients are:

```
ENCUT = 600
LASPH = True
EDIFF = 9.2e-06
ISMEAR = 0
SIGMA = 0.03
ISPIN = 2
METAGGA = R2SCAN
LEFG = True

       N       E                     dE             d eps       ncg     rms          rms(c)
DAV:  20    -0.522774389327E+03    0.52142E-04   -0.30714E-04 11704   0.765E-02    0.271E-02
DAV:  21    -0.522774400619E+03   -0.11292E-04   -0.15617E-04 10704   0.349E-02    0.179E-02
DAV:  22    -0.522774402785E+03   -0.21667E-05   -0.72583E-06  6272   0.154E-02
   1 F= -.52277440E+03 E0= -.52277440E+03  d E =-.531434E-27  mag=     1.0002

Electric field gradients (V/A^2)
---------------------------------------------------------------------
 ion       V_xx      V_yy      V_zz      V_xy      V_xz      V_yz
---------------------------------------------------------------------
   1       1.380     3.207    -4.587    -0.733     4.228     3.686
   2      -2.817    -1.252     4.069    -0.217     1.873    -0.719
   3      24.877    -1.790   -23.087    -8.892   -25.974     2.121
   4      30.600   -52.944    22.344    22.772   -16.369   -10.814
   5       1.834     3.501    -5.335    -4.062    -2.232    -4.402
   6      14.129   -22.278     8.150    -8.029    13.066   -12.615
   7     -40.348    23.275    17.073    16.881    -0.899    -0.110
   8      -9.184    15.251    -6.067    -2.823   -11.887    21.760
   9       6.488    21.345   -27.833   -11.300    13.841    20.684
  10      -3.490    26.961   -23.471    -8.919    -0.572   -28.143
  11      -6.822    -7.292    14.114     2.274    16.101   -22.484
  12     -38.162    16.836    21.326    14.163    -4.112    -1.835
  13      18.010   -47.344    29.333    22.183   -25.489   -16.896
  14      -0.295     1.506    -1.210    -2.884    -1.065    13.595
  15      18.822     9.457   -28.279   -10.440   -31.372   -18.762
  16      21.119     9.387   -30.506    -9.710    21.275     9.315
  17      25.703    -1.829   -23.875    -7.806   -26.187     2.010
  18      -9.574   -31.474    41.048    21.370   -14.173   -11.115
  19      -0.045     3.213    -3.168    -2.960    -2.005    -0.992
  20      22.191    -3.062   -19.129   -10.126    21.814     8.361
  21     -24.790    -9.273    34.063    13.419    -1.636    -3.170
  22      -1.079     0.141     0.938     0.022    -9.790    18.668
  23      20.297    11.426   -31.723   -10.101    19.858    18.397
  24      -5.701    26.677   -20.976    -7.010    -1.135   -27.026
  25      11.903   -21.163     9.260    -1.824    17.382   -21.741
  26     -37.765    16.036    21.729    13.530    -2.811    -4.783
  27      27.031   -30.429     3.399     8.454    -0.376     5.053
  28     -12.451    23.405   -10.953    -5.257    -0.903    24.674
  29      18.724    15.844   -34.568    -9.620   -23.372   -20.676
  30      11.874    24.185   -36.059    -8.583    20.687    19.082
  31      -0.757    -5.370     6.127     3.708    -3.477     0.125
  32      -3.047    -2.167     5.214     3.941    -3.452    -0.920
  33       1.587    -2.281     0.694    -2.546     1.129     2.145
  34      -5.367     2.455     2.912     3.279     0.148    -4.729
  35      -9.127    -4.516    13.642     6.262    -2.211    -0.538
  36       4.721    -1.535    -3.186     1.952    -8.050    -3.563
  37       1.269    -1.853     0.585    -1.320     2.365    -2.072
  38       2.044    -1.720    -0.324    -1.616     1.483     0.852
  39      -3.322    -0.072     3.394     2.110    -2.271    -5.102
  40      -6.994    -4.472    11.466     4.458    -2.842    -0.654
  41       5.239     1.485    -6.724     0.351    -9.714    -4.201
  42      -0.015    -2.327     2.342    -0.100     2.353     0.886
  43      17.671    23.200   -40.871    -7.535    38.901    32.250
  44      -7.707    39.540   -31.833     5.538    14.077    31.801
  45       5.534    18.905   -24.439     4.357    18.995    24.731
  46     -45.797   -34.083    79.879   -13.197     6.994   -27.515
```

For an error bar it is repeated in LAK, on a 3×2×2 mesh of k-points. Its settings, its last cycles and its gradients are:

```
ENCUT = 600
LASPH = True
EDIFF = 9.2e-06
ISMEAR = 0
SIGMA = 0.03
ISPIN = 2
METAGGA = LAK
LEFG = True

       N       E                     dE             d eps       ncg     rms          rms(c)
DAV:  20     0.274714699505E+02    0.32190E-03   -0.70716E-04 11776   0.140E-01    0.736E-02
DAV:  21     0.274714529767E+02   -0.16974E-04   -0.39742E-04 11400   0.521E-02    0.553E-02
DAV:  22     0.274714473905E+02   -0.55861E-05   -0.35446E-05  8664   0.250E-02
   1 F= 0.27471447E+02 E0= 0.27471447E+02  d E =-.400671E-32  mag=     0.9996

Electric field gradients (V/A^2)
---------------------------------------------------------------------
 ion       V_xx      V_yy      V_zz      V_xy      V_xz      V_yz
---------------------------------------------------------------------
   1       1.453     3.253    -4.706    -0.843     3.972     3.558
   2      -2.612    -1.004     3.616    -0.261     1.687    -0.635
   3      22.691    -1.134   -21.558    -8.851   -23.245     2.475
   4      25.127   -44.181    19.054    20.432   -12.660    -8.347
   5       1.765     3.266    -5.031    -4.241    -1.969    -3.960
   6       9.775   -15.346     5.571    -6.590    10.566    -9.535
   7     -35.029    17.301    17.728    14.808    -0.892    -0.233
   8      -5.940    11.274    -5.334    -2.053   -11.684    19.273
   9       3.758    20.673   -24.431   -10.367    11.324    19.491
  10      -2.620    24.904   -22.284    -9.050    -0.068   -25.783
  11      -3.620    -5.027     8.648     1.793    16.367   -19.769
  12     -34.675    15.784    18.892    12.985    -4.107    -1.102
  13      18.494   -41.632    23.138    20.020   -20.912   -13.943
  14       1.126    -0.825    -0.301    -2.046    -1.597    11.801
  15      15.583    10.669   -26.252    -9.760   -26.607   -17.146
  16      20.180     5.483   -25.663    -9.118    18.945     7.323
  17      23.558    -1.153   -22.405    -7.641   -23.668     2.539
  18      -6.540   -27.175    33.715    19.635   -10.580    -8.799
  19       1.132     2.269    -3.400    -3.172    -1.832     1.231
  20      17.297    -1.521   -15.776    -8.409    19.098     7.770
  21     -23.147    -7.708    30.855    12.820    -1.651    -2.943
  22      -0.271     1.010    -0.739     0.320    -9.819    17.185
  23      13.091    13.888   -26.979    -9.002    15.387    17.531
  24      -4.382    25.394   -21.012    -7.373    -1.493   -25.356
  25      10.175   -16.027     5.853    -1.094    16.509   -18.512
  26     -34.433    15.185    19.248    12.387    -2.642    -4.334
  27      25.688   -26.965     1.277     8.306    -0.614     4.130
  28      -7.396    16.759    -9.363    -3.963    -1.143    18.188
  29      17.555    14.499   -32.054    -9.387   -21.463   -19.099
  30      13.683    16.441   -30.123    -8.076    18.481    13.814
  31      -0.872    -5.379     6.251     3.597    -3.467     0.082
  32      -3.165    -2.133     5.297     3.825    -3.447    -0.918
  33       1.671    -2.264     0.593    -2.503     1.280     2.170
  34      -5.585     2.795     2.790     3.268     0.134    -4.859
  35      -9.564    -4.754    14.317     6.564    -2.120    -0.439
  36       5.080    -1.454    -3.626     1.640    -8.249    -3.746
  37       1.448    -1.827     0.379    -1.530     2.330    -2.170
  38       2.192    -1.750    -0.442    -1.507     1.592     0.739
  39      -3.312    -0.059     3.370     1.994    -2.455    -5.136
  40      -7.572    -4.495    12.066     4.773    -2.923    -0.477
  41       5.625     1.819    -7.444    -0.022    -9.913    -4.360
  42       0.092    -2.503     2.411    -0.208     2.262     0.756
  43      20.312    26.980   -47.292    -9.409    43.772    36.791
  44      -9.130    46.158   -37.028     6.119    15.293    35.881
  45       7.923    19.701   -27.624     4.399    21.471    26.805
  46     -48.307   -33.439    81.746   -15.462     7.416   -26.540
```

At Hg1, atom 46 of the table, the tensor's principal values are -31.77, -55.13 and 86.90 V/Å². As 1 V/Å² is 10²⁰ V/m², Vzz = 8.690×10²¹ V/m², and η = |-3.177 − (-5.513)|/8.690 = 0.27. Its coupling is C_Q = eQVzz/h = 0.02418 × (387) × (8.690) = 81.316 MHz.

| Site | Atoms | Vzz (10²¹ V/m²) | η |
| --- | --- | --- | --- |
| Na1 | 1 | -0.796 ± 0.015 | 0.27 ± 0.03 |
| Na2 | 1 | +0.464 ± 0.051 | 0.42 ± 0.05 |
| Cl1 | 1 | +3.827 ± 0.331 | 0.81 ± <0.01 |
| Cl2 | 1 | -5.928 ± 0.919 | 0.66 ± 0.05 |
| Cl3 | 1 | -0.850 ± 0.057 | 0.70 ± 0.10 |
| Cl4 | 1 | +2.854 ± 0.672 | 0.90 ± 0.13 |
| Cl5 | 1 | -4.456 ± 0.562 | 0.23 ± 0.14 |
| Cl6 | 1 | +3.078 ± 0.465 | 0.61 ± 0.13 |
| Cl7 | 1 | -4.139 ± 0.464 | 0.48 ± 0.12 |
| Cl8 | 1 | +4.095 ± 0.300 | 0.79 ± 0.01 |
| Cl9 | 1 | +3.244 ± 0.451 | 0.70 ± 0.12 |
| Cl10 | 1 | -4.180 ± 0.373 | 0.13 ± 0.03 |
| Cl11 | 1 | +5.686 ± 0.834 | 0.94 ± 0.04 |
| Cl12 | 1 | +1.437 ± 0.199 | 0.90 ± 0.02 |
| Cl13 | 1 | -5.151 ± 0.549 | 0.34 ± 0.10 |
| Cl14 | 1 | -4.105 ± 0.607 | 0.49 ± 0.15 |
| Cl15 | 1 | +3.855 ± 0.321 | 0.83 ± 0.01 |
| Cl16 | 1 | +4.825 ± 0.902 | 0.85 ± 0.14 |
| Cl17 | 1 | +0.497 ± 0.047 | 0.94 ± 0.45 |
| Cl18 | 1 | -3.314 ± 0.447 | 0.97 ± 0.10 |
| Cl19 | 1 | +3.442 ± 0.320 | 0.89 ± 0.06 |
| Cl20 | 1 | +2.149 ± 0.152 | 0.93 ± 0.04 |
| Cl21 | 1 | -4.591 ± 0.655 | 0.23 ± 0.08 |
| Cl22 | 1 | +3.966 ± 0.219 | 0.70 ± 0.05 |
| Cl23 | 1 | -3.350 ± 0.462 | 0.99 ± 0.04 |
| Cl24 | 1 | -4.102 ± 0.362 | 0.27 ± 0.01 |
| Cl25 | 1 | -3.236 ± 0.354 | 0.75 ± 0.13 |
| Cl26 | 1 | +3.682 ± 1.024 | 0.31 ± 0.10 |
| Cl27 | 1 | -5.109 ± 0.378 | 0.10 ± 0.02 |
| Cl28 | 1 | -4.966 ± 0.847 | 0.22 ± 0.09 |
| K1 | 1 | +0.772 ± 0.007 | 0.99 ± 0.04 |
| K2 | 1 | +0.706 ± 0.002 | 0.96 ± 0.02 |
| Ca1 | 1 | -0.464 ± 0.003 | 0.23 ± 0.02 |
| Ca2 | 1 | +0.779 ± 0.024 | 0.78 ± 0.02 |
| Ca3 | 1 | +1.393 ± 0.063 | 0.95 ± <0.01 |
| Ca4 | 1 | +1.077 ± 0.020 | 0.63 ± 0.07 |
| Ca5 | 1 | +0.424 ± 0.013 | 0.43 ± 0.01 |
| Ca6 | 1 | +0.304 ± 0.015 | 0.99 ± 0.15 |
| Ca7 | 1 | +0.789 ± 0.006 | 0.11 ± 0.04 |
| Ca8 | 1 | +1.200 ± 0.057 | 0.75 ± 0.03 |
| Ca9 | 1 | -1.301 ± 0.074 | 0.73 ± 0.07 |
| Ca10 | 1 | +0.388 ± 0.004 | 0.37 ± 0.07 |
| Ag1 | 1 | -7.133 ± 1.025 | 0.21 ± 0.03 |
| Ag2 | 1 | +5.339 ± 0.788 | 0.77 ± 0.01 |
| Ag3 | 1 | -4.104 ± 0.479 | 0.72 ± 0.06 |
| Hg1 | 1 | +8.690 ± 0.149 | 0.27 ± 0.06 |

| Site | Nucleus | C_Q (MHz) | Lines with no applied or hyperfine field (MHz) |
| --- | --- | --- | --- |
| Na1 | ²³Na | -2.00 ± 0.04 | 1.01 |
| Na2 | ²³Na | +1.17 ± 0.13 | 0.60 |
| Cl1 | ³⁵Cl | -7.56 ± 0.65 | 4.17 |
| Cl2 | ³⁵Cl | +11.71 ± 1.82 | 6.27 |
| Cl3 | ³⁵Cl | +1.68 ± 0.11 | 0.90 |
| Cl4 | ³⁵Cl | -5.64 ± 1.33 | 3.18 |
| Cl5 | ³⁵Cl | +8.80 ± 1.11 | 4.44 |
| Cl6 | ³⁵Cl | -6.08 ± 0.92 | 3.23 |
| Cl7 | ³⁵Cl | +8.18 ± 0.92 | 4.24 |
| Cl8 | ³⁵Cl | -8.09 ± 0.59 | 4.44 |
| Cl9 | ³⁵Cl | -6.41 ± 0.89 | 3.46 |
| Cl10 | ³⁵Cl | +8.26 ± 0.74 | 4.14 |
| Cl11 | ³⁵Cl | -11.23 ± 1.65 | 6.39 |
| Cl12 | ³⁵Cl | -2.84 ± 0.39 | 1.60 |
| Cl13 | ³⁵Cl | +10.17 ± 1.08 | 5.19 |
| Cl14 | ³⁵Cl | +8.11 ± 1.20 | 4.22 |
| Cl15 | ³⁵Cl | -7.61 ± 0.63 | 4.22 |
| Cl16 | ³⁵Cl | -9.53 ± 1.78 | 5.31 |
| Cl17 | ³⁵Cl | -0.981 ± 0.093 | 0.558 |
| Cl18 | ³⁵Cl | +6.55 ± 0.88 | 3.75 |
| Cl19 | ³⁵Cl | -6.80 ± 0.63 | 3.82 |
| Cl20 | ³⁵Cl | -4.25 ± 0.30 | 2.41 |
| Cl21 | ³⁵Cl | +9.07 ± 1.29 | 4.58 |
| Cl22 | ³⁵Cl | -7.83 ± 0.43 | 4.23 |
| Cl23 | ³⁵Cl | +6.62 ± 0.91 | 3.81 |
| Cl24 | ³⁵Cl | +8.10 ± 0.72 | 4.10 |
| Cl25 | ³⁵Cl | +6.39 ± 0.70 | 3.48 |
| Cl26 | ³⁵Cl | -7.27 ± 2.02 | 3.69 |
| Cl27 | ³⁵Cl | +10.09 ± 0.75 | 5.06 |
| Cl28 | ³⁵Cl | +9.81 ± 1.67 | 4.94 |
| K1 | ³⁹K | +1.13 ± 0.01 | 0.65 |
| K2 | ³⁹K | +1.03 ± <0.01 | 0.59 |
| Ca1 | ⁴³Ca | +0.458 ± 0.003 | 0.038, 0.064, 0.098 |
| Ca2 | ⁴³Ca | -0.768 ± 0.024 | 0.123, 0.100, 0.154 |
| Ca3 | ⁴³Ca | -1.37 ± 0.06 | 0.25, 0.18, 0.27 |
| Ca4 | ⁴³Ca | -1.06 ± 0.02 | 0.15, 0.14, 0.22 |
| Ca5 | ⁴³Ca | -0.418 ± 0.013 | 0.046, 0.056, 0.088 |
| Ca6 | ⁴³Ca | -0.300 ± 0.014 | 0.057, 0.040, 0.057 |
| Ca7 | ⁴³Ca | -0.779 ± 0.006 | 0.058, 0.111, 0.167 |
| Ca8 | ⁴³Ca | -1.18 ± 0.06 | 0.18, 0.15, 0.24 |
| Ca9 | ⁴³Ca | +1.28 ± 0.07 | 0.20, 0.17, 0.26 |
| Ca10 | ⁴³Ca | -0.382 ± 0.004 | 0.038, 0.052, 0.081 |
| Hg1 | ²⁰¹Hg | +81.3 ± 1.4 | 41.1 |

No fields are given, since they need both runs, each with a net moment, by which VASP divides its couplings.

### CaCl2, a competing phase

Within 0.02 Å its space group is Pbca, and its cell of 24 atoms has these vectors in Å, which fix x, y and z: a₁ = (-6.6244, 0.0000, 0.0000); a₂ = (0.0000, 0.0000, -6.8656); a₃ = (0.0000, -12.9119, 0.0000). Each atom's number in VASP's tables for this cell (a supercell has its own), its site and its fractional coordinates are:

```
  1 Cl1   0.49770 0.73516 0.46921
  2 Cl1   0.99770 0.26484 0.03079
  3 Cl1   0.00230 0.23516 0.53079
  4 Cl1   0.50230 0.76484 0.96921
  5 Cl1   0.50230 0.26484 0.53079
  6 Cl1   0.00230 0.73516 0.96921
  7 Cl1   0.99770 0.76484 0.46921
  8 Cl1   0.49770 0.23516 0.03079
  9 Cl2   0.34355 0.38879 0.79608
 10 Cl2   0.84355 0.61121 0.70392
 11 Cl2   0.15645 0.88879 0.20392
 12 Cl2   0.65645 0.11121 0.29608
 13 Cl2   0.65645 0.61121 0.20392
 14 Cl2   0.15645 0.38879 0.29608
 15 Cl2   0.84355 0.11121 0.79608
 16 Cl2   0.34355 0.88879 0.70392
 17 Ca1   0.22746 0.54585 0.61189
 18 Ca1   0.72746 0.45415 0.88811
 19 Ca1   0.27254 0.04585 0.38811
 20 Ca1   0.77254 0.95415 0.11189
 21 Ca1   0.77254 0.45415 0.38811
 22 Ca1   0.27254 0.54585 0.11189
 23 Ca1   0.72746 0.95415 0.61189
 24 Ca1   0.22746 0.04585 0.88811
```

| Site | Atoms in the cell | Neighbours (within 1.2 times either atom's nearest, as they are or scaled by covalent radii, with no atom but hydrogen between; a cation among anions lists only those) |
| --- | --- | --- |
| Cl1 | 8 | 4 Ca at 2.81–2.88 Å; 3 Cl at 3.32–3.33 Å |
| Cl2 | 8 | 3 Ca at 2.72–2.84 Å |
| Ca1 | 8 | 7 Cl at 2.72–2.88 Å |

The main run is in r²SCAN, on a 4×4×2 mesh of k-points. Its settings, its last cycles and its gradients are:

```
ENCUT = 600
LASPH = True
EDIFF = 4.8e-06
ISMEAR = 0
SIGMA = 0.03
METAGGA = R2SCAN
LEFG = True

       N       E                     dE             d eps       ncg     rms          rms(c)
DAV:   6    -0.257825755409E+03   -0.20525E-04   -0.39784E-04  6544   0.137E-01    0.613E-02
DAV:   7    -0.257825767963E+03   -0.12555E-04   -0.50874E-05  5344   0.321E-02    0.257E-02
DAV:   8    -0.257825766606E+03    0.13577E-05   -0.30177E-06  3288   0.165E-02
   1 F= -.25782577E+03 E0= -.25782577E+03  d E =-.976532E-14

Electric field gradients (V/A^2)
---------------------------------------------------------------------
 ion       V_xx      V_yy      V_zz      V_xy      V_xz      V_yz
---------------------------------------------------------------------
   1     -10.983    -3.241    14.225     3.136   -11.677     1.996
   2     -10.983    -3.241    14.225    -3.136    11.677     1.996
   3     -10.983    -3.241    14.225     3.136    11.677    -1.996
   4     -10.983    -3.241    14.225    -3.136   -11.677    -1.996
   5     -10.983    -3.241    14.225     3.136   -11.677     1.996
   6     -10.983    -3.241    14.225    -3.136    11.677     1.996
   7     -10.983    -3.241    14.225     3.136    11.677    -1.996
   8     -10.983    -3.241    14.225    -3.136   -11.677    -1.996
   9      10.004     0.014   -10.018    17.796    13.216   -28.490
  10      10.004     0.014   -10.018   -17.796   -13.216   -28.490
  11      10.004     0.014   -10.018    17.796   -13.216    28.490
  12      10.004     0.014   -10.018   -17.796    13.216    28.490
  13      10.004     0.014   -10.018    17.796    13.216   -28.490
  14      10.004     0.014   -10.018   -17.796   -13.216   -28.490
  15      10.004     0.014   -10.018    17.796   -13.216    28.490
  16      10.004     0.014   -10.018   -17.796    13.216    28.490
  17       6.727    -1.183    -5.544    -3.561     0.402     0.862
  18       6.727    -1.183    -5.544     3.561    -0.402     0.862
  19       6.727    -1.183    -5.544    -3.561    -0.402    -0.862
  20       6.727    -1.183    -5.544     3.561     0.402    -0.862
  21       6.727    -1.183    -5.544    -3.561     0.402     0.862
  22       6.727    -1.183    -5.544     3.561    -0.402     0.862
  23       6.727    -1.183    -5.544    -3.561    -0.402    -0.862
  24       6.727    -1.183    -5.544     3.561     0.402    -0.862
```

For an error bar it is repeated in LAK, on a 4×4×2 mesh of k-points. Its settings, its last cycles and its gradients are:

```
ENCUT = 600
LASPH = True
EDIFF = 4.8e-06
ISMEAR = 0
SIGMA = 0.03
METAGGA = LAK
LEFG = True

       N       E                     dE             d eps       ncg     rms          rms(c)
DAV:   5    -0.789092079748E+02    0.28435E-02   -0.14618E-02  7320   0.641E-01    0.161E-01
DAV:   6    -0.789092769142E+02   -0.68939E-04   -0.12223E-03  7296   0.167E-01    0.681E-02
DAV:   7    -0.789092779088E+02   -0.99461E-06   -0.38518E-05  5360   0.451E-02
   1 F= -.78909278E+02 E0= -.78909278E+02  d E =-.778342E-30

Electric field gradients (V/A^2)
---------------------------------------------------------------------
 ion       V_xx      V_yy      V_zz      V_xy      V_xz      V_yz
---------------------------------------------------------------------
   1     -11.826    -1.898    13.724     3.777   -10.671     1.958
   2     -11.826    -1.898    13.724    -3.777    10.671     1.958
   3     -11.826    -1.898    13.724     3.777    10.671    -1.958
   4     -11.826    -1.898    13.724    -3.777   -10.671    -1.958
   5     -11.826    -1.898    13.724     3.777   -10.671     1.958
   6     -11.826    -1.898    13.724    -3.777    10.671     1.958
   7     -11.826    -1.898    13.724     3.777    10.671    -1.958
   8     -11.826    -1.898    13.724    -3.777   -10.671    -1.958
   9      10.813    -1.190    -9.623    15.855    12.335   -26.053
  10      10.813    -1.190    -9.623   -15.855   -12.335   -26.053
  11      10.813    -1.190    -9.623    15.855   -12.335    26.053
  12      10.813    -1.190    -9.623   -15.855    12.335    26.053
  13      10.813    -1.190    -9.623    15.855    12.335   -26.053
  14      10.813    -1.190    -9.623   -15.855   -12.335   -26.053
  15      10.813    -1.190    -9.623    15.855   -12.335    26.053
  16      10.813    -1.190    -9.623   -15.855    12.335    26.053
  17       7.075    -1.385    -5.690    -3.872     0.351     0.909
  18       7.075    -1.385    -5.690     3.872    -0.351     0.909
  19       7.075    -1.385    -5.690    -3.872    -0.351    -0.909
  20       7.075    -1.385    -5.690     3.872     0.351    -0.909
  21       7.075    -1.385    -5.690    -3.872     0.351     0.909
  22       7.075    -1.385    -5.690     3.872    -0.351     0.909
  23       7.075    -1.385    -5.690    -3.872    -0.351    -0.909
  24       7.075    -1.385    -5.690     3.872     0.351    -0.909
```

At Cl2, atom 9 of the table, the tensor's principal values are 15.99, 26.81 and -42.80 V/Å². As 1 V/Å² is 10²⁰ V/m², Vzz = -4.280×10²¹ V/m², and η = |1.599 − (2.681)|/4.280 = 0.25. Its coupling is C_Q = eQVzz/h = 0.02418 × (-81.7) × (-4.280) = 8.456 MHz.

| Site | Atoms | Vzz (10²¹ V/m²) | η |
| --- | --- | --- | --- |
| Cl1 | 8 | +1.883 ± 0.122 | 0.76 ± 0.16 |
| Cl2 | 8 | -4.280 ± 0.328 | 0.25 ± 0.05 |
| Ca1 | 8 | +0.809 ± 0.049 | 0.44 ± 0.04 |

| Site | Nucleus | C_Q (MHz) | Lines with no applied or hyperfine field (MHz) |
| --- | --- | --- | --- |
| Cl1 | ³⁵Cl | -3.72 ± 0.24 | 2.03 |
| Cl2 | ³⁵Cl | +8.46 ± 0.65 | 4.27 |
| Ca1 | ⁴³Ca | -0.799 ± 0.048 | 0.087, 0.107, 0.168 |

### KCaCl3, a competing phase

Within 0.02 Å its space group is Cmcm, and its cell of 10 atoms has these vectors in Å, which fix x, y and z: a₁ = (-4.0246, 0.0000, 0.0000); a₂ = (-2.0123, 6.6063, 0.0000); a₃ = (0.0000, 0.0000, -10.0921). Each atom's number in VASP's tables for this cell (a supercell has its own), its site and its fractional coordinates are:

```
  1 Cl1   0.36524 0.26951 0.44402
  2 Cl1   0.63476 0.73048 0.94402
  3 Cl1   0.36524 0.26951 0.05598
  4 Cl1   0.63476 0.73048 0.55598
  5 Cl2   0.92939 0.14121 0.75000
  6 Cl2   0.07061 0.85879 0.25000
  7 K1    0.25284 0.49431 0.75000
  8 K1    0.74716 0.50569 0.25000
  9 Ca1   0.00000 0.00000 0.50000
 10 Ca1   0.00000 0.00000 0.00000
```

| Site | Atoms in the cell | Neighbours (within 1.2 times either atom's nearest, as they are or scaled by covalent radii, with no atom but hydrogen between; a cation among anions lists only those) |
| --- | --- | --- |
| Cl1 | 4 | 2 Ca at 2.75 Å; 3 K at 3.21–3.43 Å |
| Cl2 | 2 | 2 Ca at 2.69 Å; 2 K at 3.08 Å |
| K1 | 2 | 8 Cl at 3.08–3.43 Å |
| Ca1 | 2 | 6 Cl at 2.69–2.75 Å |

The main run is in r²SCAN, on a 6×4×3 mesh of k-points. Its settings, its last cycles and its gradients are:

```
ENCUT = 600
LASPH = True
EDIFF = 2e-06
ISMEAR = 0
SIGMA = 0.03
METAGGA = R2SCAN
LEFG = True

       N       E                     dE             d eps       ncg     rms          rms(c)
DAV:   6    -0.102742601581E+03   -0.28013E-05   -0.61162E-05  3856   0.754E-02    0.498E-02
DAV:   7    -0.102742604390E+03   -0.28094E-05   -0.22491E-05  3679   0.328E-02    0.766E-03
DAV:   8    -0.102742604210E+03    0.18000E-06   -0.10844E-06  1976   0.944E-03
   1 F= -.10274260E+03 E0= -.10274260E+03  d E =-.923489E-37

Electric field gradients (V/A^2)
---------------------------------------------------------------------
 ion       V_xx      V_yy      V_zz      V_xy      V_xz      V_yz
---------------------------------------------------------------------
   1      20.970     0.100   -21.070    -0.002    -0.000    16.422
   2      20.970     0.100   -21.070    -0.003    -0.000   -16.422
   3      20.970     0.100   -21.070    -0.002    -0.000   -16.422
   4      20.970     0.100   -21.070    -0.003    -0.000    16.422
   5     -30.707     1.075    29.632    -0.002    -0.000     0.000
   6     -30.708     1.075    29.633    -0.002     0.000     0.000
   7       0.291    -2.552     2.261    -0.000    -0.000     0.000
   8       0.291    -2.552     2.261    -0.000    -0.000     0.000
   9      -2.246     5.863    -3.618    -0.001    -0.000     6.245
  10      -2.246     5.864    -3.618    -0.001    -0.000    -6.244
```

For an error bar it is repeated in LAK, on a 6×4×3 mesh of k-points. Its settings, its last cycles and its gradients are:

```
ENCUT = 600
LASPH = True
EDIFF = 2e-06
ISMEAR = 0
SIGMA = 0.03
METAGGA = LAK
LEFG = True

       N       E                     dE             d eps       ncg     rms          rms(c)
DAV:   7    -0.283024201439E+02   -0.86897E-05   -0.30047E-05  4056   0.457E-02    0.220E-02
DAV:   8    -0.283024130722E+02    0.70717E-05   -0.51176E-06  2392   0.254E-02    0.157E-02
DAV:   9    -0.283024116096E+02    0.14626E-05   -0.45719E-06  2360   0.151E-02
   1 F= -.28302412E+02 E0= -.28302412E+02  d E =-.423778E-21

Electric field gradients (V/A^2)
---------------------------------------------------------------------
 ion       V_xx      V_yy      V_zz      V_xy      V_xz      V_yz
---------------------------------------------------------------------
   1      19.815    -0.806   -19.009    -0.002    -0.000    14.696
   2      19.815    -0.806   -19.009    -0.002    -0.000   -14.696
   3      19.815    -0.806   -19.009    -0.002    -0.000   -14.696
   4      19.815    -0.806   -19.009    -0.002    -0.000    14.696
   5     -28.255     2.199    26.055    -0.002    -0.000     0.000
   6     -28.255     2.199    26.056    -0.001     0.000     0.000
   7       0.157    -2.482     2.324    -0.000    -0.000     0.000
   8       0.157    -2.481     2.324    -0.000    -0.000     0.000
   9      -1.773     5.919    -4.146    -0.001    -0.000     6.530
  10      -1.773     5.919    -4.146    -0.001    -0.000    -6.530
```

At Cl2, atom 5 of the table, the tensor's principal values are 1.08, 29.63 and -30.71 V/Å². As 1 V/Å² is 10²⁰ V/m², Vzz = -3.071×10²¹ V/m², and η = |0.108 − (2.963)|/3.071 = 0.93. Its coupling is C_Q = eQVzz/h = 0.02418 × (-81.7) × (-3.071) = 6.066 MHz.

| Site | Atoms | Vzz (10²¹ V/m²) | η |
| --- | --- | --- | --- |
| Cl1 | 4 | -3.002 ± 0.283 | 0.40 ± 0.06 |
| Cl2 | 2 | -3.071 ± 0.245 | 0.93 ± 0.09 |
| K1 | 2 | -0.255 ± 0.007 | 0.77 ± 0.10 |
| Ca1 | 2 | +0.896 ± 0.017 | 0.50 ± 0.11 |

| Site | Nucleus | C_Q (MHz) | Lines with no applied or hyperfine field (MHz) |
| --- | --- | --- | --- |
| Cl1 | ³⁵Cl | +5.93 ± 0.56 | 3.04 |
| Cl2 | ³⁵Cl | +6.07 ± 0.48 | 3.44 |
| K1 | ³⁹K | -0.372 ± 0.010 | 0.204 |
| Ca1 | ⁴³Ca | -0.884 ± 0.017 | 0.104, 0.117, 0.185 |

### AgCl, a competing phase

Within 0.02 Å its space group is Fm-3m, and its cell of 2 atoms has these vectors in Å, which fix x, y and z: a₁ = (0.0000, 2.7515, 2.7515); a₂ = (2.7515, 0.0000, 2.7515); a₃ = (2.7515, 2.7515, 0.0000). Each atom's number in VASP's tables for this cell (a supercell has its own), its site and its fractional coordinates are:

```
  1 Cl1   0.00000 0.00000 0.00000
  2 Ag1   0.50000 0.50000 0.50000
```

| Site | Atoms in the cell | Neighbours (within 1.2 times either atom's nearest, as they are or scaled by covalent radii, with no atom but hydrogen between; a cation among anions lists only those) |
| --- | --- | --- |
| Cl1 | 1 | 6 Ag at 2.75 Å |
| Ag1 | 1 | 6 Cl at 2.75 Å |

The main run is in r²SCAN, on a 7×7×7 mesh of k-points. Its settings, its last cycles and its gradients are:

```
ENCUT = 600
LASPH = True
EDIFF = 4e-07
ISMEAR = 0
SIGMA = 0.03
METAGGA = R2SCAN
LEFG = True

       N       E                     dE             d eps       ncg     rms          rms(c)
DAV:   6    -0.265770912813E+02   -0.37836E-05   -0.62245E-06  2080   0.193E-02    0.817E-03
DAV:   7    -0.265770930173E+02   -0.17360E-05   -0.99757E-07  1760   0.676E-03    0.119E-03
DAV:   8    -0.265770930920E+02   -0.74691E-07   -0.10991E-07  1248   0.304E-03
   1 F= -.26577093E+02 E0= -.26577093E+02  d E =-.134808E-19

Electric field gradients (V/A^2)
---------------------------------------------------------------------
 ion       V_xx      V_yy      V_zz      V_xy      V_xz      V_yz
---------------------------------------------------------------------
   1      -0.000    -0.000     0.000     0.001     0.001     0.001
   2      -0.000    -0.000     0.000     0.004     0.004     0.004
```

For an error bar it is repeated in LAK, on a 7×7×7 mesh of k-points. Its settings, its last cycles and its gradients are:

```
ENCUT = 600
LASPH = True
EDIFF = 4e-07
ISMEAR = 0
SIGMA = 0.03
METAGGA = LAK
LEFG = True

       N       E                     dE             d eps       ncg     rms          rms(c)
DAV:   6     0.282025095995E+02   -0.34373E-05   -0.52226E-05  1760   0.936E-02    0.733E-03
DAV:   7     0.282025076872E+02   -0.19124E-05   -0.61646E-06  1904   0.137E-02    0.283E-03
DAV:   8     0.282025075504E+02   -0.13675E-06   -0.61363E-07  1712   0.102E-02
   1 F= 0.28202508E+02 E0= 0.28202508E+02  d E =-.374925E-38

Electric field gradients (V/A^2)
---------------------------------------------------------------------
 ion       V_xx      V_yy      V_zz      V_xy      V_xz      V_yz
---------------------------------------------------------------------
   1      -0.000    -0.000     0.000     0.001     0.001     0.001
   2      -0.000    -0.000     0.000     0.005     0.005     0.005
```

Every gradient is under 0.005×10²¹ V/m², which is the numerical noise.

| Site | Atoms | Vzz (10²¹ V/m²) | η |
| --- | --- | --- | --- |
| Cl1 | 1 | +0.000 ± <0.001 | none |
| Ag1 | 1 | +0.001 ± <0.001 | none |

### NaCl, a competing phase

Within 0.02 Å its space group is Fm-3m, and its cell of 2 atoms has these vectors in Å, which fix x, y and z: a₁ = (0.0000, 2.7758, 2.7758); a₂ = (2.7758, 0.0000, 2.7758); a₃ = (2.7758, 2.7758, 0.0000). Each atom's number in VASP's tables for this cell (a supercell has its own), its site and its fractional coordinates are:

```
  1 Na1   0.00000 0.00000 0.00000
  2 Cl1   0.50000 0.50000 0.50000
```

| Site | Atoms in the cell | Neighbours (within 1.2 times either atom's nearest, as they are or scaled by covalent radii, with no atom but hydrogen between; a cation among anions lists only those) |
| --- | --- | --- |
| Na1 | 1 | 6 Cl at 2.78 Å |
| Cl1 | 1 | 6 Na at 2.78 Å |

The main run is in r²SCAN, on a 7×7×7 mesh of k-points. Its settings, its last cycles and its gradients are:

```
ENCUT = 600
LASPH = True
EDIFF = 4e-07
ISMEAR = 0
SIGMA = 0.03
METAGGA = R2SCAN
LEFG = True

       N       E                     dE             d eps       ncg     rms          rms(c)
DAV:   7    -0.137950143465E+02   -0.16869E-05   -0.25937E-08   640   0.132E-03    0.198E-03
DAV:   8    -0.137950168544E+02   -0.25079E-05   -0.38472E-08   448   0.151E-03    0.479E-04
DAV:   9    -0.137950168018E+02    0.52552E-07   -0.12683E-09   352   0.282E-04
   1 F= -.13795017E+02 E0= -.13795017E+02  d E =-.594199E-26

Electric field gradients (V/A^2)
---------------------------------------------------------------------
 ion       V_xx      V_yy      V_zz      V_xy      V_xz      V_yz
---------------------------------------------------------------------
   1       0.000     0.000    -0.000    -0.001    -0.001    -0.001
   2      -0.000    -0.000     0.000     0.001     0.001     0.001
```

For an error bar it is repeated in LAK, on a 7×7×7 mesh of k-points. Its settings, its last cycles and its gradients are:

```
ENCUT = 600
LASPH = True
EDIFF = 4e-07
ISMEAR = 0
SIGMA = 0.03
METAGGA = LAK
LEFG = True

       N       E                     dE             d eps       ncg     rms          rms(c)
DAV:   8    -0.444564322040E+01    0.13987E-05   -0.34945E-08   528   0.143E-03    0.991E-04
DAV:   9    -0.444564196232E+01    0.12581E-05   -0.40577E-09   352   0.482E-04    0.265E-04
DAV:  10    -0.444564191436E+01    0.47957E-07   -0.39643E-10   416   0.145E-04
   1 F= -.44456419E+01 E0= -.44456419E+01  d E =-.295345E-34

Electric field gradients (V/A^2)
---------------------------------------------------------------------
 ion       V_xx      V_yy      V_zz      V_xy      V_xz      V_yz
---------------------------------------------------------------------
   1       0.000     0.000    -0.000    -0.000    -0.000    -0.000
   2      -0.000    -0.000     0.000     0.001     0.001     0.001
```

Every gradient is under 0.005×10²¹ V/m², which is the numerical noise.

| Site | Atoms | Vzz (10²¹ V/m²) | η |
| --- | --- | --- | --- |
| Na1 | 1 | +0.000 ± <0.001 | none |
| Cl1 | 1 | +0.000 ± <0.001 | none |

### HgCl, a competing phase

Within 0.02 Å its space group is I4/mmm, and its cell of 4 atoms has these vectors in Å, which fix x, y and z: a₁ = (0.0000, -4.4197, 0.0000); a₂ = (-4.4197, 0.0000, 0.0000); a₃ = (2.2098, -2.2098, -5.5013). Each atom's number in VASP's tables for this cell (a supercell has its own), its site and its fractional coordinates are:

```
  1 Cl1   0.66113 0.33887 0.67774
  2 Cl1   0.33887 0.66113 0.32226
  3 Hg1   0.88381 0.11619 0.23238
  4 Hg1   0.11619 0.88381 0.76763
```

| Site | Atoms in the cell | Neighbours (within 1.2 times either atom's nearest, as they are or scaled by covalent radii, with no atom but hydrogen between; a cation among anions lists only those) |
| --- | --- | --- |
| Cl1 | 2 | 1 Hg at 2.45 Å |
| Hg1 | 2 | 1 Cl at 2.45 Å |

The main run is in r²SCAN, on a 6×6×4 mesh of k-points. Its settings, its last cycles and its gradients are:

```
ENCUT = 600
LASPH = True
EDIFF = 8e-07
ISMEAR = 0
SIGMA = 0.03
METAGGA = R2SCAN
LEFG = True

       N       E                     dE             d eps       ncg     rms          rms(c)
DAV:   5    -0.113436470189E+03   -0.24905E-05   -0.11391E-04  3670   0.104E-01    0.134E-02
DAV:   6    -0.113436472490E+03   -0.23007E-05   -0.68778E-06  3776   0.391E-02    0.650E-03
DAV:   7    -0.113436472853E+03   -0.36307E-06   -0.17885E-06  2452   0.109E-02
   1 F= -.11343647E+03 E0= -.11343647E+03  d E =-.313055E-76

Electric field gradients (V/A^2)
---------------------------------------------------------------------
 ion       V_xx      V_yy      V_zz      V_xy      V_xz      V_yz
---------------------------------------------------------------------
   1     -59.330   -59.330   118.659    -0.000    -0.001     0.001
   2     -59.329   -59.329   118.658    -0.000    -0.001     0.001
   3     292.565   292.565  -585.131    -0.000     0.001    -0.001
   4     292.565   292.565  -585.131    -0.000     0.001    -0.001
```

For an error bar it is repeated in LAK, on a 6×6×4 mesh of k-points. Its settings, its last cycles and its gradients are:

```
ENCUT = 600
LASPH = True
EDIFF = 8e-07
ISMEAR = 0
SIGMA = 0.03
METAGGA = LAK
LEFG = True

       N       E                     dE             d eps       ncg     rms          rms(c)
DAV:   7     0.114647761107E+03    0.21518E-05   -0.75881E-06  2724   0.253E-02    0.142E-02
DAV:   8     0.114647762327E+03    0.12203E-05   -0.89558E-07  2236   0.140E-02    0.527E-03
DAV:   9     0.114647763038E+03    0.71106E-06   -0.11084E-06  1758   0.101E-02
   1 F= 0.11464776E+03 E0= 0.11464776E+03  d E =-.161998E-88

Electric field gradients (V/A^2)
---------------------------------------------------------------------
 ion       V_xx      V_yy      V_zz      V_xy      V_xz      V_yz
---------------------------------------------------------------------
   1     -55.416   -55.416   110.832    -0.000    -0.001     0.001
   2     -55.416   -55.416   110.831    -0.000    -0.001     0.001
   3     297.161   297.161  -594.321    -0.000     0.001    -0.001
   4     297.161   297.161  -594.321    -0.000     0.001    -0.001
```

At Hg1, atom 3 of the table, the tensor's principal values are 292.57, 292.57 and -585.13 V/Å². As 1 V/Å² is 10²⁰ V/m², Vzz = -58.513×10²¹ V/m², and η = |29.257 − (29.257)|/58.513 = 0.00. Its coupling is C_Q = eQVzz/h = 0.02418 × (387) × (-58.513) = -547.543 MHz.

| Site | Atoms | Vzz (10²¹ V/m²) | η |
| --- | --- | --- | --- |
| Cl1 | 2 | +11.866 ± 0.783 | 0.00 ± <0.01 |
| Hg1 | 2 | -58.513 ± 0.919 | 0.00 ± <0.01 |

| Site | Nucleus | C_Q (MHz) | Lines with no applied or hyperfine field (MHz) |
| --- | --- | --- | --- |
| Cl1 | ³⁵Cl | -23.44 ± 1.55 | 11.72 |
| Hg1 | ²⁰¹Hg | -547.5 ± 8.6 | 273.8 |

### Pictures

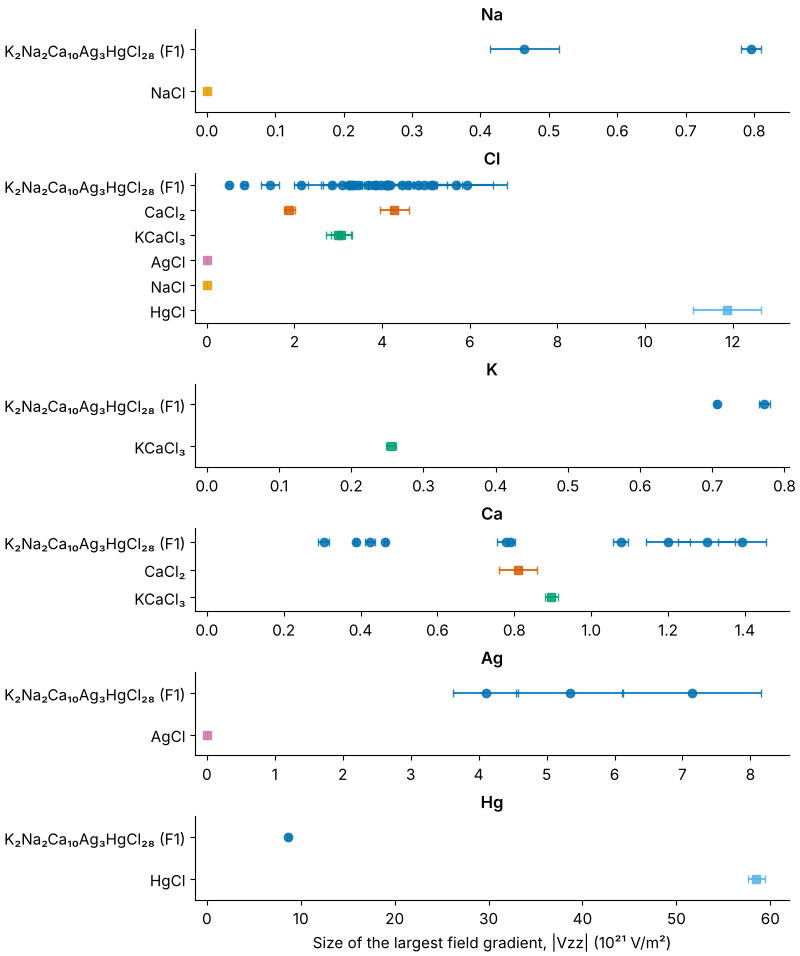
The size of the largest principal field gradient, |Vzz|, at each site of K2Na2Ca10Ag3HgCl28 (F1), as circles, and of its competing phases, as squares, in VASP's r²SCAN. A bar is the change to LAK. Each element has its own scale.

### Wall times

Each is the whole time from the start to the converged result. Like runs can differ several times over from one machine to another.

```
VASP, r²SCAN, field gradients, K2Na2Ca10Ag3HgCl28 (F1-1), 46 atoms, 600 eV, 3×2×2 k-points: 51.8 min on 16 virtual CPU cores (AMD EPYC)
VASP, LAK, field gradients, K2Na2Ca10Ag3HgCl28 (F1-1), 46 atoms, 600 eV, 3×2×2 k-points: 42.1 min on 16 virtual CPU cores (AMD EPYC)
VASP, r²SCAN, field gradients, CaCl2, 24 atoms, 600 eV, 4×4×2 k-points: 2.9 min on 16 virtual CPU cores (AMD EPYC)
VASP, LAK, field gradients, CaCl2, 24 atoms, 600 eV, 4×4×2 k-points: 4.5 min on 16 virtual CPU cores (AMD EPYC)
VASP, r²SCAN, field gradients, KCaCl3, 10 atoms, 600 eV, 6×4×3 k-points: 1.1 min on 16 virtual CPU cores (Intel(R) Xeon(R) Processor @ 2.80GHz)
VASP, LAK, field gradients, KCaCl3, 10 atoms, 600 eV, 6×4×3 k-points: 1.3 min on 16 virtual CPU cores (AMD EPYC)
VASP, r²SCAN, field gradients, AgCl, 2 atoms, 600 eV, 7×7×7 k-points: 0.33 min on 16 virtual CPU cores (AMD EPYC)
VASP, LAK, field gradients, AgCl, 2 atoms, 600 eV, 7×7×7 k-points: 0.35 min on 16 virtual CPU cores (AMD EPYC)
VASP, r²SCAN, field gradients, NaCl, 2 atoms, 600 eV, 7×7×7 k-points: 0.47 min on 16 virtual CPU cores (AMD EPYC)
VASP, LAK, field gradients, NaCl, 2 atoms, 600 eV, 7×7×7 k-points: 0.35 min on 16 virtual CPU cores (AMD EPYC)
VASP, r²SCAN, field gradients, HgCl, 4 atoms, 600 eV, 6×6×4 k-points: 0.68 min on 16 virtual CPU cores (AMD EPYC)
VASP, LAK, field gradients, HgCl, 4 atoms, 600 eV, 6×6×4 k-points: 1.1 min on 16 virtual CPU cores (Intel(R) Xeon(R) Processor)
```

Further known sources of error: the PAW files or their frozen cores.

## Valence photoemission of K2Na2Ca10Ag3HgCl28, polymorph F1

An X-ray ejects a valence electron from close to a nucleus, where its orbital is much as in the free atom. So the spectrum is the density of filled states, with each element's s, p, d and f parts weighted by that atomic shell's cross-section: I(E) = Σ (σ/s) × D(E), with s the share that is explained below. The weights fall at different rates as the photons harden, so two photon energies tell the orbitals apart.

The states are from r²SCAN, at a cutoff of 500 eV, on the structure that r²SCAN+rVV10 relaxed, and are repeated in LAK, a meta-GGA of another design, for an error bar. Their energies are Kohn–Sham levels, which put localised bands at too small a binding energy. Spin–orbit splitting, satellites, lifetimes and the angle of emission are left out. Spectra are broadened to 0.6 eV at half height.

A cross-section is for a whole electron, while D(E) counts only the part of each state that lies inside the atoms' spheres. So each cross-section is divided by the share of the free atom's orbital that lies inside the same sphere. That is rough where the share is small, as for a cation's empty outer shells.

Nothing bound by more than 34 eV is shown.

Ordering of polymorph F1: F1-1, P1, 46 atoms, standing for orderings with 100% of the polymorph's weight at 300 K.

Spins in F1-1 are parallel (ferromagnetic), as relaxed, which need not be the lowest order. No phase here has a Hubbard U.

For reference, CaCl2, KCaCl3, AgCl, NaCl and HgCl are relaxed in the same way and put through the same calculation. They made up the lowest mixture of competing phases at 0 K in the learned potential of the structure search. DFT may favour another mixture, so a sample that split could hold other phases, with other spectra.

The cross-sections are calculated for free atoms in their ground configurations, in the Hartree–Fock–Slater model, without relativity. For each electron of a shell l they are σ = (4π²αω/3)[l R(l − 1)² + (l + 1) R(l + 1)²]/(2l + 1), with R the radial dipole integral to the continuum. Each orbital is given the cross-section of the element's outermost shell of that kind. Where the filled s or p shell beneath is in the valence too, states within 6 eV of that deep band's peak are given the deep shell's cross-section instead. A d or f part with no such shell in the valence is mostly the neighbours' tails, and gets no weight.

| Shell | Level in the free atom (eV) | Barns per electron at 1.5 keV | Barns per electron at 6 keV | Radius set for the sphere (Å) | Share inside it |
| --- | --- | --- | --- | --- | --- |
| Na 3p | -3.0 | 5.25 | 0.0344 | 1.45 | 0.0663 |
| Na 2p | -36.3 | 423 | 2.74 | 1.45 | 0.999 |
| Cl 3s | -24.7 | 1230 | 44.4 | 1.1 | 0.851 |
| Cl 3p | -12.3 | 378 | 3.89 | 1.1 | 0.719 |
| K 4s | -4.2 | 92.7 | 3.65 | 1.45 | 0.0918 |
| K 3s | -40.2 | 1890 | 75.2 | 1.45 | 0.992 |
| K 4p | -2.7 | 19.1 | 0.226 | 1.45 | 0.0236 |
| K 3p | -23.6 | 799 | 9.34 | 1.45 | 0.975 |
| Ca 4s | -5.4 | 179 | 7.33 | 1.45 | 0.208 |
| Ca 4p | -3.1 | 40.2 | 0.508 | 1.45 | 0.0626 |
| Ca 3p | -33.8 | 1120 | 13.9 | 1.45 | 0.99 |
| Ca 3d | -5.7 | 32.7 | 0.0921 | 1.45 | 0.853 |
| Ag 5s | -6.4 | 271 | 18.3 | 1.45 | 0.375 |
| Ag 5p | -3.3 | 85 | 3.48 | 1.45 | 0.101 |
| Ag 4d | -12.7 | 2100 | 24.3 | 1.45 | 0.969 |
| Hg 6s | -7.7 | 355 | 27.6 | 1.32 | 0.361 |
| Hg 5d | -17.3 | 2990 | 113 | 1.32 | 0.955 |
| K 3d | -1.8 | 2.96 | 0.00784 | 1.45 | 0.185 |
| Na 3s | -5.1 | 85.5 | 2.13 | 1.45 | 0.228 |
| Hg 6p | -3.6 | 130 | 9.32 | 1.32 | 0.107 |

### K2Na2Ca10Ag3HgCl28, polymorph F1, ordering F1-1

In r²SCAN, on a 3×3×3 mesh, the highest filled level is at 2.7543 eV. The settings and the last cycles are below, and then, as a sample of VASP's projections, those of the highest filled band of spin up at the first k-point. The atoms are 2 Na, 28 Cl, 2 K, 10 Ca, 3 Ag, 1 Hg, in that order.

```
ENCUT = 500
ISMEAR = 0
SIGMA = 0.03
ISPIN = 2
METAGGA = R2SCAN
LORBIT = 1
RWIGS = 1.45 1.1 1.45 1.45 1.45 1.32

       N       E                     dE             d eps       ncg     rms          rms(c)
DAV:  19    -0.522622670367E+03    0.63696E-04   -0.10561E-04 12016   0.540E-02    0.429E-02
DAV:  20    -0.522622633300E+03    0.37067E-04   -0.29041E-04 15904   0.634E-02
   1 F= -.52262263E+03 E0= -.52262263E+03  d E =-.232757E-21  mag=     0.9999

band   203 # energy    2.66054984 # occ.  1.00000000
ion      s     py     pz     px    dxy    dyz    dz2    dxz  x2-y2  fy3x2   fxyz   fyz2    fz3   fxz2   fzx2    fx3    tot
    1  0.000  0.000  0.000  0.000  0.000  0.000  0.000  0.000  0.000  0.000  0.000  0.000  0.000  0.000  0.000  0.000  0.000
    2  0.000  0.000  0.000  0.000  0.000  0.000  0.000  0.000  0.000  0.000  0.000  0.000  0.000  0.000  0.000  0.000  0.000
    3  0.000  0.000  0.000  0.000  0.000  0.000  0.000  0.000  0.000  0.000  0.000  0.000  0.000  0.000  0.000  0.000  0.000
    4  0.003  0.000  0.000  0.050  0.000  0.000  0.000  0.000  0.001  0.000  0.000  0.000  0.000  0.000  0.000  0.000  0.054
    5  0.000  0.000  0.000  0.000  0.000  0.000  0.000  0.000  0.000  0.000  0.000  0.000  0.000  0.000  0.000  0.000  0.000
    6  0.001  0.001  0.018  0.008  0.000  0.000  0.000  0.000  0.000  0.000  0.000  0.000  0.000  0.000  0.000  0.000  0.028
    7  0.003  0.048  0.000  0.001  0.000  0.000  0.000  0.000  0.001  0.000  0.000  0.000  0.000  0.000  0.000  0.000  0.052
    8  0.000  0.000  0.000  0.000  0.000  0.000  0.000  0.000  0.000  0.000  0.000  0.000  0.000  0.000  0.000  0.000  0.001
    9  0.000  0.000  0.000  0.001  0.000  0.000  0.000  0.000  0.000  0.000  0.000  0.000  0.000  0.000  0.000  0.000  0.001
   10  0.000  0.000  0.000  0.000  0.000  0.000  0.000  0.000  0.000  0.000  0.000  0.000  0.000  0.000  0.000  0.000  0.000
   11  0.000  0.000  0.005  0.000  0.000  0.000  0.000  0.000  0.000  0.000  0.000  0.000  0.000  0.000  0.000  0.000  0.006
   12  0.000  0.000  0.000  0.000  0.000  0.000  0.000  0.000  0.000  0.000  0.000  0.000  0.000  0.000  0.000  0.000  0.001
   13  0.000  0.000  0.001  0.000  0.000  0.000  0.000  0.000  0.000  0.000  0.000  0.000  0.000  0.000  0.000  0.000  0.001
   14  0.000  0.001  0.000  0.000  0.000  0.000  0.000  0.000  0.000  0.000  0.000  0.000  0.000  0.000  0.000  0.000  0.001
   15  0.003  0.000  0.020  0.012  0.000  0.000  0.000  0.000  0.000  0.000  0.000  0.000  0.000  0.000  0.000  0.000  0.035
   16  0.000  0.001  0.000  0.000  0.000  0.000  0.000  0.000  0.000  0.000  0.000  0.000  0.000  0.000  0.000  0.000  0.001
   17  0.000  0.000  0.000  0.000  0.000  0.000  0.000  0.000  0.000  0.000  0.000  0.000  0.000  0.000  0.000  0.000  0.000
   18  0.000  0.000  0.002  0.001  0.000  0.000  0.000  0.000  0.000  0.000  0.000  0.000  0.000  0.000  0.000  0.000  0.004
   19  0.001  0.009  0.009  0.000  0.000  0.000  0.000  0.000  0.000  0.000  0.000  0.000  0.000  0.000  0.000  0.000  0.019
   20  0.000  0.000  0.000  0.001  0.000  0.000  0.000  0.000  0.000  0.000  0.000  0.000  0.000  0.000  0.000  0.000  0.001
   21  0.000  0.000  0.000  0.000  0.000  0.000  0.000  0.000  0.000  0.000  0.000  0.000  0.000  0.000  0.000  0.000  0.000
   22  0.000  0.000  0.000  0.000  0.000  0.000  0.000  0.000  0.000  0.000  0.000  0.000  0.000  0.000  0.000  0.000  0.000
   23  0.000  0.000  0.001  0.002  0.000  0.000  0.000  0.000  0.000  0.000  0.000  0.000  0.000  0.000  0.000  0.000  0.004
   24  0.001  0.001  0.011  0.000  0.000  0.000  0.000  0.000  0.000  0.000  0.000  0.000  0.000  0.000  0.000  0.000  0.013
   25  0.000  0.000  0.002  0.000  0.000  0.000  0.000  0.000  0.000  0.000  0.000  0.000  0.000  0.000  0.000  0.000  0.003
   26  0.000  0.000  0.000  0.000  0.000  0.000  0.000  0.000  0.000  0.000  0.000  0.000  0.000  0.000  0.000  0.000  0.001
   27  0.000  0.000  0.000  0.000  0.000  0.000  0.000  0.000  0.000  0.000  0.000  0.000  0.000  0.000  0.000  0.000  0.000
   28  0.002  0.032  0.015  0.000  0.000  0.001  0.000  0.000  0.000  0.000  0.000  0.000  0.000  0.000  0.000  0.000  0.050
   29  0.000  0.001  0.001  0.000  0.000  0.000  0.000  0.000  0.000  0.000  0.000  0.000  0.000  0.000  0.000  0.000  0.002
   30  0.000  0.003  0.000  0.000  0.000  0.000  0.000  0.000  0.000  0.000  0.000  0.000  0.000  0.000  0.000  0.000  0.003
   31  0.000  0.000  0.000  0.000  0.000  0.000  0.000  0.000  0.000  0.000  0.000  0.000  0.000  0.000  0.000  0.000  0.000
   32  0.000  0.000  0.000  0.000  0.000  0.000  0.000  0.000  0.000  0.000  0.000  0.000  0.000  0.000  0.000  0.000  0.000
   33  0.000  0.000  0.000  0.000  0.000  0.000  0.000  0.000  0.000  0.000  0.000  0.000  0.000  0.000  0.000  0.000  0.001
   34  0.001  0.000  0.000  0.001  0.000  0.000  0.000  0.001  0.001  0.000  0.000  0.000  0.000  0.000  0.000  0.000  0.004
   35  0.000  0.000  0.000  0.000  0.000  0.000  0.000  0.000  0.000  0.000  0.000  0.000  0.000  0.000  0.000  0.000  0.000
   36  0.000  0.000  0.000  0.000  0.000  0.000  0.000  0.000  0.000  0.000  0.000  0.000  0.000  0.000  0.000  0.000  0.001
   37  0.000  0.000  0.000  0.000  0.000  0.000  0.001  0.000  0.000  0.000  0.000  0.000  0.000  0.000  0.000  0.000  0.001
   38  0.000  0.000  0.000  0.000  0.000  0.000  0.000  0.000  0.000  0.000  0.000  0.000  0.000  0.000  0.000  0.000  0.000
   39  0.000  0.000  0.000  0.000  0.000  0.000  0.000  0.000  0.000  0.000  0.000  0.000  0.000  0.000  0.000  0.000  0.002
   40  0.000  0.000  0.000  0.000  0.000  0.000  0.000  0.000  0.000  0.000  0.000  0.000  0.000  0.000  0.000  0.000  0.000
   41  0.000  0.000  0.000  0.000  0.000  0.000  0.000  0.000  0.000  0.000  0.000  0.000  0.000  0.000  0.000  0.000  0.001
   42  0.000  0.000  0.000  0.000  0.000  0.000  0.000  0.000  0.000  0.000  0.000  0.000  0.000  0.000  0.000  0.000  0.001
   43  0.001  0.000  0.000  0.000  0.001  0.002  0.002  0.005  0.000  0.000  0.000  0.000  0.000  0.000  0.000  0.000  0.012
   44  0.003  0.000  0.000  0.001  0.001  0.000  0.000  0.003  0.004  0.000  0.000  0.000  0.000  0.000  0.000  0.000  0.012
   45  0.001  0.001  0.000  0.000  0.000  0.004  0.010  0.000  0.013  0.000  0.000  0.000  0.000  0.000  0.000  0.000  0.030
   46  0.290  0.001  0.000  0.001  0.000  0.000  0.001  0.000  0.000  0.000  0.000  0.000  0.000  0.000  0.000  0.000  0.293
tot    0.315  0.100  0.086  0.080  0.004  0.010  0.016  0.011  0.021  0.000  0.000  0.000  0.000  0.000  0.000  0.000  0.642
```

In LAK, on a 3×3×3 mesh, the highest filled level is at 2.6280 eV. The settings and the last cycles are below, and then, as a sample of VASP's projections, those of the highest filled band of spin up at the first k-point. The atoms are 2 Na, 28 Cl, 2 K, 10 Ca, 3 Ag, 1 Hg, in that order.

```
ENCUT = 500
ISMEAR = 0
SIGMA = 0.03
ISPIN = 2
METAGGA = LAK
LORBIT = 1
RWIGS = 1.45 1.1 1.45 1.45 1.45 1.32

       N       E                     dE             d eps       ncg     rms          rms(c)
DAV:  20     0.277237127432E+02    0.32156E-03   -0.99061E-04 19368   0.149E-01    0.854E-02
DAV:  21     0.277236754307E+02   -0.37312E-04   -0.45262E-04 18088   0.622E-02
   1 F= 0.27723675E+02 E0= 0.27723675E+02  d E =-.536810E-19  mag=     0.9989

band   203 # energy    2.53674509 # occ.  1.00000000
ion      s     py     pz     px    dxy    dyz    dz2    dxz  x2-y2  fy3x2   fxyz   fyz2    fz3   fxz2   fzx2    fx3    tot
    1  0.000  0.000  0.000  0.000  0.000  0.000  0.000  0.000  0.000  0.000  0.000  0.000  0.000  0.000  0.000  0.000  0.000
    2  0.000  0.000  0.000  0.000  0.000  0.000  0.000  0.000  0.000  0.000  0.000  0.000  0.000  0.000  0.000  0.000  0.000
    3  0.000  0.000  0.000  0.000  0.000  0.000  0.000  0.000  0.000  0.000  0.000  0.000  0.000  0.000  0.000  0.000  0.000
    4  0.003  0.000  0.000  0.050  0.000  0.000  0.000  0.000  0.001  0.000  0.000  0.000  0.000  0.000  0.000  0.000  0.054
    5  0.000  0.000  0.000  0.000  0.000  0.000  0.000  0.000  0.000  0.000  0.000  0.000  0.000  0.000  0.000  0.000  0.000
    6  0.001  0.001  0.021  0.008  0.000  0.000  0.000  0.000  0.000  0.000  0.000  0.000  0.000  0.000  0.000  0.000  0.031
    7  0.002  0.047  0.000  0.001  0.000  0.000  0.000  0.000  0.001  0.000  0.000  0.000  0.000  0.000  0.000  0.000  0.051
    8  0.000  0.000  0.000  0.000  0.000  0.000  0.000  0.000  0.000  0.000  0.000  0.000  0.000  0.000  0.000  0.000  0.001
    9  0.000  0.000  0.000  0.001  0.000  0.000  0.000  0.000  0.000  0.000  0.000  0.000  0.000  0.000  0.000  0.000  0.001
   10  0.000  0.000  0.000  0.000  0.000  0.000  0.000  0.000  0.000  0.000  0.000  0.000  0.000  0.000  0.000  0.000  0.000
   11  0.000  0.000  0.005  0.001  0.000  0.000  0.000  0.000  0.000  0.000  0.000  0.000  0.000  0.000  0.000  0.000  0.006
   12  0.000  0.000  0.000  0.000  0.000  0.000  0.000  0.000  0.000  0.000  0.000  0.000  0.000  0.000  0.000  0.000  0.001
   13  0.000  0.000  0.002  0.000  0.000  0.000  0.000  0.000  0.000  0.000  0.000  0.000  0.000  0.000  0.000  0.000  0.002
   14  0.000  0.001  0.000  0.000  0.000  0.000  0.000  0.000  0.000  0.000  0.000  0.000  0.000  0.000  0.000  0.000  0.001
   15  0.002  0.000  0.020  0.012  0.000  0.000  0.000  0.000  0.000  0.000  0.000  0.000  0.000  0.000  0.000  0.000  0.035
   16  0.000  0.001  0.000  0.000  0.000  0.000  0.000  0.000  0.000  0.000  0.000  0.000  0.000  0.000  0.000  0.000  0.001
   17  0.000  0.000  0.000  0.000  0.000  0.000  0.000  0.000  0.000  0.000  0.000  0.000  0.000  0.000  0.000  0.000  0.000
   18  0.000  0.000  0.003  0.001  0.000  0.000  0.000  0.000  0.000  0.000  0.000  0.000  0.000  0.000  0.000  0.000  0.004
   19  0.001  0.008  0.009  0.000  0.000  0.000  0.000  0.000  0.000  0.000  0.000  0.000  0.000  0.000  0.000  0.000  0.019
   20  0.000  0.000  0.000  0.001  0.000  0.000  0.000  0.000  0.000  0.000  0.000  0.000  0.000  0.000  0.000  0.000  0.001
   21  0.000  0.000  0.000  0.000  0.000  0.000  0.000  0.000  0.000  0.000  0.000  0.000  0.000  0.000  0.000  0.000  0.000
   22  0.000  0.000  0.000  0.000  0.000  0.000  0.000  0.000  0.000  0.000  0.000  0.000  0.000  0.000  0.000  0.000  0.000
   23  0.000  0.000  0.001  0.002  0.000  0.000  0.000  0.000  0.000  0.000  0.000  0.000  0.000  0.000  0.000  0.000  0.004
   24  0.001  0.001  0.011  0.000  0.000  0.000  0.000  0.000  0.000  0.000  0.000  0.000  0.000  0.000  0.000  0.000  0.013
   25  0.000  0.000  0.002  0.000  0.000  0.000  0.000  0.000  0.000  0.000  0.000  0.000  0.000  0.000  0.000  0.000  0.003
   26  0.000  0.000  0.000  0.000  0.000  0.000  0.000  0.000  0.000  0.000  0.000  0.000  0.000  0.000  0.000  0.000  0.001
   27  0.000  0.000  0.000  0.000  0.000  0.000  0.000  0.000  0.000  0.000  0.000  0.000  0.000  0.000  0.000  0.000  0.000
   28  0.002  0.034  0.015  0.000  0.000  0.001  0.000  0.000  0.000  0.000  0.000  0.000  0.000  0.000  0.000  0.000  0.052
   29  0.000  0.001  0.001  0.000  0.000  0.000  0.000  0.000  0.000  0.000  0.000  0.000  0.000  0.000  0.000  0.000  0.002
   30  0.000  0.004  0.000  0.000  0.000  0.000  0.000  0.000  0.000  0.000  0.000  0.000  0.000  0.000  0.000  0.000  0.005
   31  0.000  0.000  0.000  0.000  0.000  0.000  0.000  0.000  0.000  0.000  0.000  0.000  0.000  0.000  0.000  0.000  0.000
   32  0.000  0.000  0.000  0.000  0.000  0.000  0.000  0.000  0.000  0.000  0.000  0.000  0.000  0.000  0.000  0.000  0.000
   33  0.000  0.000  0.000  0.000  0.000  0.000  0.000  0.000  0.000  0.000  0.000  0.000  0.000  0.000  0.000  0.000  0.001
   34  0.001  0.000  0.000  0.001  0.000  0.000  0.000  0.001  0.001  0.000  0.000  0.000  0.000  0.000  0.000  0.000  0.004
   35  0.000  0.000  0.000  0.000  0.000  0.000  0.000  0.000  0.000  0.000  0.000  0.000  0.000  0.000  0.000  0.000  0.000
   36  0.000  0.000  0.000  0.000  0.000  0.000  0.000  0.000  0.000  0.000  0.000  0.000  0.000  0.000  0.000  0.000  0.000
   37  0.000  0.000  0.000  0.000  0.000  0.000  0.001  0.000  0.000  0.000  0.000  0.000  0.000  0.000  0.000  0.000  0.001
   38  0.000  0.000  0.000  0.000  0.000  0.000  0.000  0.000  0.000  0.000  0.000  0.000  0.000  0.000  0.000  0.000  0.000
   39  0.000  0.000  0.000  0.000  0.000  0.000  0.000  0.000  0.000  0.000  0.000  0.000  0.000  0.000  0.000  0.000  0.001
   40  0.000  0.000  0.000  0.000  0.000  0.000  0.000  0.000  0.000  0.000  0.000  0.000  0.000  0.000  0.000  0.000  0.000
   41  0.000  0.000  0.000  0.000  0.000  0.000  0.000  0.000  0.000  0.000  0.000  0.000  0.000  0.000  0.000  0.000  0.001
   42  0.000  0.000  0.000  0.000  0.000  0.000  0.000  0.000  0.000  0.000  0.000  0.000  0.000  0.000  0.000  0.000  0.001
   43  0.001  0.000  0.000  0.000  0.001  0.004  0.004  0.008  0.000  0.000  0.000  0.000  0.000  0.000  0.000  0.000  0.019
   44  0.003  0.000  0.000  0.001  0.001  0.000  0.000  0.004  0.005  0.000  0.000  0.000  0.000  0.000  0.000  0.000  0.014
   45  0.001  0.001  0.000  0.000  0.000  0.006  0.014  0.001  0.016  0.000  0.000  0.000  0.000  0.000  0.000  0.000  0.039
   46  0.283  0.001  0.000  0.001  0.000  0.000  0.001  0.000  0.000  0.000  0.000  0.000  0.000  0.000  0.000  0.000  0.286
tot    0.304  0.102  0.090  0.081  0.004  0.013  0.021  0.014  0.025  0.000  0.000  0.000  0.000  0.000  0.000  0.000  0.655
```

The filled states of r²SCAN, per eV and atom, summed from VASP's projections with a Gaussian of standard deviation 0.15 eV, and the two spectra in barns per eV and atom, are below. Rows with next to no filled states are left out.

| Binding energy (eV) | Na p | Cl s | Cl p | K s | K p | Ca s | Ca p | Ca d | Ag s | Ag p | Ag d | Hg s | Hg d | At 1.5 keV | At 6 keV |
| --- | --- | --- | --- | --- | --- | --- | --- | --- | --- | --- | --- | --- | --- | --- | --- |
| -0.4 | 0.000 | 0.000 | 0.000 | 0.000 | 0.000 | 0.000 | 0.000 | 0.000 | 0.000 | 0.000 | 0.000 | 0.000 | 0.000 | 4.68 | 0.215 |
| -0.2 | 0.000 | 0.000 | 0.005 | 0.000 | 0.000 | 0.000 | 0.000 | 0.000 | 0.000 | 0.000 | 0.001 | 0.005 | 0.000 | 12.8 | 0.587 |
| 0.0 | 0.000 | 0.001 | 0.015 | 0.000 | 0.000 | 0.000 | 0.000 | 0.000 | 0.000 | 0.000 | 0.003 | 0.016 | 0.000 | 19.7 | 0.881 |
| 0.2 | 0.000 | 0.000 | 0.008 | 0.000 | 0.000 | 0.000 | 0.000 | 0.000 | 0.000 | 0.000 | 0.001 | 0.009 | 0.000 | 23.3 | 0.802 |
| 0.4 | 0.000 | 0.000 | 0.002 | 0.000 | 0.000 | 0.000 | 0.000 | 0.000 | 0.000 | 0.000 | 0.002 | 0.001 | 0.000 | 49.7 | 0.823 |
| 0.6 | 0.000 | 0.000 | 0.019 | 0.000 | 0.000 | 0.000 | 0.000 | 0.000 | 0.000 | 0.000 | 0.033 | 0.000 | 0.000 | 136 | 1.67 |
| 0.8 | 0.000 | 0.001 | 0.072 | 0.000 | 0.000 | 0.000 | 0.000 | 0.001 | 0.000 | 0.000 | 0.126 | 0.001 | 0.000 | 254 | 3.03 |
| 1.0 | 0.000 | 0.002 | 0.086 | 0.000 | 0.000 | 0.000 | 0.000 | 0.001 | 0.001 | 0.000 | 0.153 | 0.001 | 0.000 | 316 | 3.79 |
| 1.2 | 0.000 | 0.001 | 0.063 | 0.000 | 0.000 | 0.000 | 0.000 | 0.001 | 0.001 | 0.000 | 0.117 | 0.001 | 0.000 | 304 | 3.65 |
| 1.4 | 0.000 | 0.001 | 0.050 | 0.000 | 0.000 | 0.000 | 0.000 | 0.000 | 0.001 | 0.000 | 0.101 | 0.001 | 0.000 | 289 | 3.46 |
| 1.6 | 0.000 | 0.001 | 0.056 | 0.000 | 0.000 | 0.000 | 0.000 | 0.001 | 0.001 | 0.001 | 0.110 | 0.000 | 0.000 | 352 | 4.18 |
| 1.8 | 0.000 | 0.001 | 0.120 | 0.000 | 0.000 | 0.000 | 0.000 | 0.001 | 0.000 | 0.001 | 0.176 | 0.000 | 0.001 | 540 | 6.35 |
| 2.0 | 0.000 | 0.000 | 0.255 | 0.000 | 0.000 | 0.000 | 0.001 | 0.003 | 0.000 | 0.001 | 0.337 | 0.000 | 0.003 | 799 | 9.36 |
| 2.2 | 0.001 | 0.001 | 0.426 | 0.000 | 0.000 | 0.001 | 0.002 | 0.005 | 0.000 | 0.001 | 0.404 | 0.001 | 0.004 | 966 | 11.3 |
| 2.4 | 0.001 | 0.001 | 0.616 | 0.000 | 0.000 | 0.001 | 0.003 | 0.008 | 0.001 | 0.001 | 0.300 | 0.001 | 0.005 | 959 | 11.3 |
| 2.6 | 0.001 | 0.001 | 0.817 | 0.000 | 0.001 | 0.001 | 0.006 | 0.012 | 0.001 | 0.002 | 0.161 | 0.000 | 0.007 | 873 | 10.3 |
| 2.8 | 0.002 | 0.001 | 0.979 | 0.000 | 0.001 | 0.001 | 0.010 | 0.020 | 0.001 | 0.003 | 0.117 | 0.001 | 0.008 | 814 | 9.64 |
| 3.0 | 0.002 | 0.002 | 1.002 | 0.000 | 0.002 | 0.002 | 0.012 | 0.027 | 0.001 | 0.004 | 0.105 | 0.001 | 0.006 | 780 | 9.24 |
| 3.2 | 0.002 | 0.002 | 0.957 | 0.000 | 0.002 | 0.003 | 0.013 | 0.033 | 0.001 | 0.005 | 0.092 | 0.001 | 0.006 | 737 | 8.79 |
| 3.4 | 0.002 | 0.002 | 0.841 | 0.000 | 0.002 | 0.003 | 0.012 | 0.034 | 0.002 | 0.005 | 0.086 | 0.001 | 0.006 | 689 | 8.36 |
| 3.6 | 0.001 | 0.002 | 0.758 | 0.000 | 0.002 | 0.004 | 0.012 | 0.031 | 0.002 | 0.005 | 0.091 | 0.001 | 0.007 | 661 | 8.2 |
| 3.8 | 0.001 | 0.003 | 0.724 | 0.001 | 0.002 | 0.005 | 0.014 | 0.026 | 0.002 | 0.005 | 0.103 | 0.001 | 0.008 | 655 | 8.28 |
| 4.0 | 0.002 | 0.003 | 0.694 | 0.001 | 0.001 | 0.008 | 0.015 | 0.020 | 0.002 | 0.005 | 0.112 | 0.001 | 0.008 | 645 | 8.31 |
| 4.2 | 0.001 | 0.003 | 0.635 | 0.000 | 0.001 | 0.011 | 0.012 | 0.015 | 0.004 | 0.004 | 0.114 | 0.001 | 0.007 | 601 | 7.95 |
| 4.4 | 0.001 | 0.003 | 0.525 | 0.000 | 0.001 | 0.015 | 0.008 | 0.010 | 0.009 | 0.003 | 0.097 | 0.001 | 0.007 | 499 | 6.93 |
| 4.6 | 0.000 | 0.002 | 0.340 | 0.000 | 0.000 | 0.014 | 0.004 | 0.006 | 0.011 | 0.002 | 0.053 | 0.002 | 0.006 | 347 | 5.21 |
| 4.8 | 0.000 | 0.001 | 0.157 | 0.000 | 0.000 | 0.006 | 0.001 | 0.003 | 0.010 | 0.001 | 0.020 | 0.005 | 0.004 | 198 | 3.38 |
| 5.0 | 0.000 | 0.000 | 0.059 | 0.000 | 0.000 | 0.001 | 0.000 | 0.001 | 0.005 | 0.000 | 0.007 | 0.007 | 0.002 | 107 | 2.39 |
| 5.2 | 0.000 | 0.000 | 0.020 | 0.000 | 0.000 | 0.000 | 0.000 | 0.000 | 0.001 | 0.000 | 0.002 | 0.005 | 0.003 | 118 | 3.91 |
| 5.4 | 0.000 | 0.000 | 0.005 | 0.000 | 0.000 | 0.000 | 0.000 | 0.000 | 0.000 | 0.000 | 0.000 | 0.001 | 0.045 | 284 | 10.5 |
| 5.6 | 0.000 | 0.000 | 0.010 | 0.000 | 0.000 | 0.000 | 0.000 | 0.000 | 0.000 | 0.000 | 0.000 | 0.000 | 0.203 | 564 | 21.1 |
| 5.8 | 0.000 | 0.000 | 0.015 | 0.000 | 0.000 | 0.000 | 0.000 | 0.000 | 0.000 | 0.000 | 0.001 | 0.000 | 0.302 | 737 | 27.6 |
| 6.0 | 0.000 | 0.000 | 0.012 | 0.000 | 0.000 | 0.000 | 0.000 | 0.000 | 0.000 | 0.000 | 0.000 | 0.000 | 0.247 | 630 | 23.6 |
| 6.2 | 0.000 | 0.000 | 0.004 | 0.000 | 0.000 | 0.000 | 0.000 | 0.000 | 0.000 | 0.000 | 0.000 | 0.000 | 0.075 | 345 | 12.9 |
| 6.4 | 0.000 | 0.000 | 0.000 | 0.000 | 0.000 | 0.000 | 0.000 | 0.000 | 0.000 | 0.000 | 0.000 | 0.000 | 0.006 | 117 | 4.36 |
| 12.6 | 0.000 | 0.000 | 0.000 | 0.000 | 0.003 | 0.000 | 0.000 | 0.000 | 0.000 | 0.000 | 0.000 | 0.000 | 0.000 | 50.4 | 0.629 |
| 12.8 | 0.000 | 0.002 | 0.000 | 0.000 | 0.101 | 0.000 | 0.000 | 0.000 | 0.000 | 0.000 | 0.000 | 0.000 | 0.000 | 166 | 2.07 |
| 13.0 | 0.000 | 0.010 | 0.001 | 0.000 | 0.527 | 0.000 | 0.000 | 0.000 | 0.000 | 0.000 | 0.000 | 0.000 | 0.000 | 295 | 3.68 |
| 13.2 | 0.000 | 0.009 | 0.001 | 0.000 | 0.477 | 0.000 | 0.000 | 0.000 | 0.000 | 0.000 | 0.000 | 0.000 | 0.000 | 285 | 3.55 |
| 13.4 | 0.000 | 0.001 | 0.000 | 0.000 | 0.075 | 0.000 | 0.000 | 0.000 | 0.000 | 0.000 | 0.000 | 0.000 | 0.000 | 149 | 1.86 |
| 13.6 | 0.000 | 0.000 | 0.000 | 0.000 | 0.002 | 0.000 | 0.000 | 0.000 | 0.000 | 0.000 | 0.000 | 0.000 | 0.000 | 42.3 | 0.526 |
| 14.6 | 0.000 | 0.008 | 0.000 | 0.000 | 0.000 | 0.000 | 0.000 | 0.000 | 0.000 | 0.000 | 0.000 | 0.000 | 0.000 | 95.9 | 3.43 |
| 14.8 | 0.000 | 0.124 | 0.000 | 0.000 | 0.001 | 0.000 | 0.002 | 0.000 | 0.000 | 0.000 | 0.000 | 0.000 | 0.000 | 324 | 11.6 |
| 15.0 | 0.000 | 0.457 | 0.000 | 0.000 | 0.003 | 0.000 | 0.006 | 0.001 | 0.000 | 0.000 | 0.001 | 0.000 | 0.000 | 745 | 26.6 |
| 15.2 | 0.001 | 0.897 | 0.000 | 0.000 | 0.004 | 0.001 | 0.012 | 0.003 | 0.000 | 0.001 | 0.001 | 0.000 | 0.000 | 1250 | 44.7 |
| 15.4 | 0.000 | 1.334 | 0.000 | 0.000 | 0.005 | 0.001 | 0.018 | 0.004 | 0.001 | 0.001 | 0.002 | 0.000 | 0.000 | 1530 | 54.8 |
| 15.6 | 0.000 | 1.059 | 0.000 | 0.000 | 0.005 | 0.002 | 0.014 | 0.003 | 0.001 | 0.001 | 0.001 | 0.000 | 0.000 | 1330 | 47.7 |
| 15.8 | 0.000 | 0.478 | 0.000 | 0.000 | 0.003 | 0.002 | 0.005 | 0.001 | 0.001 | 0.000 | 0.000 | 0.000 | 0.000 | 809 | 29 |
| 16.0 | 0.000 | 0.112 | 0.000 | 0.000 | 0.001 | 0.001 | 0.001 | 0.000 | 0.000 | 0.000 | 0.000 | 0.000 | 0.000 | 338 | 12.1 |
| 16.2 | 0.000 | 0.008 | 0.000 | 0.000 | 0.000 | 0.000 | 0.000 | 0.000 | 0.000 | 0.000 | 0.000 | 0.000 | 0.000 | 94.6 | 3.39 |
| 21.4 | 0.000 | 0.000 | 0.000 | 0.000 | 0.000 | 0.000 | 0.011 | 0.000 | 0.000 | 0.000 | 0.000 | 0.000 | 0.000 | 164 | 2.06 |
| 21.6 | 0.000 | 0.001 | 0.000 | 0.000 | 0.000 | 0.000 | 0.230 | 0.000 | 0.000 | 0.000 | 0.000 | 0.000 | 0.000 | 600 | 7.54 |
| 21.8 | 0.000 | 0.005 | 0.001 | 0.000 | 0.000 | 0.000 | 1.222 | 0.000 | 0.000 | 0.000 | 0.000 | 0.000 | 0.000 | 1320 | 16.6 |
| 22.0 | 0.000 | 0.009 | 0.002 | 0.000 | 0.000 | 0.000 | 2.254 | 0.000 | 0.000 | 0.000 | 0.000 | 0.000 | 0.000 | 1780 | 22.3 |
| 22.2 | 0.000 | 0.006 | 0.001 | 0.000 | 0.000 | 0.000 | 1.391 | 0.000 | 0.000 | 0.000 | 0.000 | 0.000 | 0.000 | 1540 | 19.4 |
| 22.4 | 0.000 | 0.002 | 0.000 | 0.000 | 0.000 | 0.000 | 0.755 | 0.000 | 0.000 | 0.000 | 0.000 | 0.000 | 0.000 | 953 | 12 |
| 22.6 | 0.000 | 0.001 | 0.000 | 0.000 | 0.000 | 0.000 | 0.288 | 0.000 | 0.000 | 0.000 | 0.000 | 0.000 | 0.000 | 448 | 5.61 |
| 22.8 | 0.000 | 0.000 | 0.000 | 0.000 | 0.000 | 0.000 | 0.024 | 0.000 | 0.000 | 0.000 | 0.000 | 0.000 | 0.000 | 149 | 1.87 |
| 23.2 | 0.001 | 0.000 | 0.000 | 0.000 | 0.000 | 0.000 | 0.000 | 0.000 | 0.000 | 0.000 | 0.000 | 0.000 | 0.000 | 15.6 | 0.123 |
| 23.4 | 0.040 | 0.000 | 0.000 | 0.000 | 0.000 | 0.000 | 0.000 | 0.000 | 0.000 | 0.000 | 0.000 | 0.000 | 0.000 | 45 | 0.294 |
| 23.6 | 0.266 | 0.000 | 0.000 | 0.000 | 0.000 | 0.000 | 0.000 | 0.000 | 0.000 | 0.000 | 0.000 | 0.000 | 0.000 | 99 | 0.643 |
| 23.8 | 0.398 | 0.000 | 0.000 | 0.000 | 0.000 | 0.000 | 0.000 | 0.000 | 0.000 | 0.000 | 0.000 | 0.000 | 0.000 | 138 | 0.899 |
| 24.0 | 0.392 | 0.000 | 0.000 | 0.000 | 0.000 | 0.000 | 0.000 | 0.000 | 0.000 | 0.000 | 0.000 | 0.000 | 0.000 | 130 | 0.846 |
| 24.2 | 0.177 | 0.000 | 0.000 | 0.000 | 0.000 | 0.000 | 0.000 | 0.000 | 0.000 | 0.000 | 0.000 | 0.000 | 0.000 | 81.4 | 0.528 |
| 24.4 | 0.015 | 0.000 | 0.000 | 0.000 | 0.000 | 0.000 | 0.000 | 0.000 | 0.000 | 0.000 | 0.000 | 0.000 | 0.000 | 31.4 | 0.204 |
| 30.0 | 0.000 | 0.000 | 0.000 | 0.009 | 0.000 | 0.000 | 0.000 | 0.000 | 0.000 | 0.000 | 0.000 | 0.000 | 0.000 | 80.6 | 3.21 |
| 30.2 | 0.000 | 0.000 | 0.000 | 0.106 | 0.000 | 0.000 | 0.000 | 0.000 | 0.000 | 0.000 | 0.000 | 0.000 | 0.000 | 191 | 7.6 |
| 30.4 | 0.000 | 0.000 | 0.000 | 0.217 | 0.000 | 0.000 | 0.000 | 0.000 | 0.000 | 0.000 | 0.000 | 0.000 | 0.000 | 244 | 9.72 |
| 30.6 | 0.000 | 0.000 | 0.000 | 0.075 | 0.000 | 0.000 | 0.000 | 0.000 | 0.000 | 0.000 | 0.000 | 0.000 | 0.000 | 169 | 6.72 |
| 30.8 | 0.000 | 0.000 | 0.000 | 0.004 | 0.000 | 0.000 | 0.000 | 0.000 | 0.000 | 0.000 | 0.000 | 0.000 | 0.000 | 63.1 | 2.51 |

The peaks at 1.5 keV are below. A peak's place in LAK is the energy that has the same share of the electrons above it.

| Phase | Binding energy (eV) | In LAK (eV) | Height (b/eV per atom) | Made of |
| --- | --- | --- | --- | --- |
| F1-1 | 2.3 ± 0.1 | 2.2 | 981 | Ag d 70%, Cl p 28% |
| F1-1 | 5.8 ± 0.1 | 5.7 | 737 | Hg d 99% |
| F1-1 | 13.1 ± <0.1 | 13.1 | 313 | K p 97% |
| F1-1 | 15.4 ± 0.1 | 15.5 | 1530 | Cl s 99% |
| F1-1 | 22.0 ± 0.1 | 22.1 | 1780 | Ca p 99% |
| F1-1 | 23.9 ± 0.1 | 23.8 | 141 | Na p 100% |
| F1-1 | 30.4 ± 0.3 | 30.7 | 244 | K s 100% |

### CaCl2, a competing phase

In r²SCAN, on a 4×4×2 mesh, the highest filled level is at 1.4686 eV. The settings and the last cycles are below, and then, as a sample of VASP's projections, those of the highest filled band at the first k-point. The atoms are 16 Cl, 8 Ca, in that order.

```
ENCUT = 500
ISMEAR = 0
SIGMA = 0.03
METAGGA = R2SCAN
LORBIT = 1
RWIGS = 1.1 1.45

       N       E                     dE             d eps       ncg     rms          rms(c)
DAV:   5    -0.257767752471E+03   -0.22152E-03   -0.19094E-03  7192   0.218E-01    0.778E-02
DAV:   6    -0.257767753324E+03   -0.85393E-06   -0.29135E-05  3320   0.544E-02
   1 F= -.25776775E+03 E0= -.25776775E+03  d E =-.581920E-11

band    96 # energy    1.46855726 # occ.  2.00000000
ion      s     py     pz     px    dxy    dyz    dz2    dxz  x2-y2    tot
    1  0.000  0.000  0.015  0.000  0.000  0.000  0.000  0.000  0.000  0.016
    2  0.000  0.000  0.015  0.000  0.000  0.000  0.000  0.000  0.000  0.016
    3  0.000  0.000  0.015  0.000  0.000  0.000  0.000  0.000  0.000  0.016
    4  0.000  0.000  0.015  0.000  0.000  0.000  0.000  0.000  0.000  0.016
    5  0.000  0.000  0.015  0.000  0.000  0.000  0.000  0.000  0.000  0.016
    6  0.000  0.000  0.015  0.000  0.000  0.000  0.000  0.000  0.000  0.016
    7  0.000  0.000  0.015  0.000  0.000  0.000  0.000  0.000  0.000  0.016
    8  0.000  0.000  0.015  0.000  0.000  0.000  0.000  0.000  0.000  0.016
    9  0.000  0.004  0.062  0.000  0.000  0.000  0.000  0.000  0.000  0.066
   10  0.000  0.004  0.062  0.000  0.000  0.000  0.000  0.000  0.000  0.066
   11  0.000  0.004  0.062  0.000  0.000  0.000  0.000  0.000  0.000  0.066
   12  0.000  0.004  0.062  0.000  0.000  0.000  0.000  0.000  0.000  0.066
   13  0.000  0.004  0.062  0.000  0.000  0.000  0.000  0.000  0.000  0.066
   14  0.000  0.004  0.062  0.000  0.000  0.000  0.000  0.000  0.000  0.066
   15  0.000  0.004  0.062  0.000  0.000  0.000  0.000  0.000  0.000  0.066
   16  0.000  0.004  0.062  0.000  0.000  0.000  0.000  0.000  0.000  0.066
   17  0.000  0.000  0.001  0.000  0.000  0.000  0.000  0.000  0.000  0.001
   18  0.000  0.000  0.001  0.000  0.000  0.000  0.000  0.000  0.000  0.001
   19  0.000  0.000  0.001  0.000  0.000  0.000  0.000  0.000  0.000  0.001
   20  0.000  0.000  0.001  0.000  0.000  0.000  0.000  0.000  0.000  0.001
   21  0.000  0.000  0.001  0.000  0.000  0.000  0.000  0.000  0.000  0.001
   22  0.000  0.000  0.001  0.000  0.000  0.000  0.000  0.000  0.000  0.001
   23  0.000  0.000  0.001  0.000  0.000  0.000  0.000  0.000  0.000  0.001
   24  0.000  0.000  0.001  0.000  0.000  0.000  0.000  0.000  0.000  0.001
tot    0.003  0.031  0.624  0.004  0.000  0.000  0.000  0.003  0.001  0.667
```

In LAK, on a 4×4×2 mesh, the highest filled level is at 1.4333 eV. The settings and the last cycles are below, and then, as a sample of VASP's projections, those of the highest filled band at the first k-point. The atoms are 16 Cl, 8 Ca, in that order.

```
ENCUT = 500
ISMEAR = 0
SIGMA = 0.03
METAGGA = LAK
LORBIT = 1
RWIGS = 1.1 1.45

       N       E                     dE             d eps       ncg     rms          rms(c)
DAV:   6    -0.788405133066E+02   -0.63228E-04   -0.24554E-04  5176   0.899E-02    0.190E-01
DAV:   7    -0.788404916241E+02    0.21683E-04   -0.38571E-05  3312   0.555E-02
   1 F= -.78840492E+02 E0= -.78840492E+02  d E =-.468925E-28

band    96 # energy    1.43330689 # occ.  2.00000000
ion      s     py     pz     px    dxy    dyz    dz2    dxz  x2-y2    tot
    1  0.000  0.000  0.015  0.000  0.000  0.000  0.000  0.000  0.000  0.015
    2  0.000  0.000  0.015  0.000  0.000  0.000  0.000  0.000  0.000  0.015
    3  0.000  0.000  0.015  0.000  0.000  0.000  0.000  0.000  0.000  0.015
    4  0.000  0.000  0.015  0.000  0.000  0.000  0.000  0.000  0.000  0.015
    5  0.000  0.000  0.015  0.000  0.000  0.000  0.000  0.000  0.000  0.015
    6  0.000  0.000  0.015  0.000  0.000  0.000  0.000  0.000  0.000  0.015
    7  0.000  0.000  0.015  0.000  0.000  0.000  0.000  0.000  0.000  0.015
    8  0.000  0.000  0.015  0.000  0.000  0.000  0.000  0.000  0.000  0.015
    9  0.000  0.004  0.062  0.000  0.000  0.000  0.000  0.000  0.000  0.067
   10  0.000  0.004  0.062  0.000  0.000  0.000  0.000  0.000  0.000  0.067
   11  0.000  0.004  0.062  0.000  0.000  0.000  0.000  0.000  0.000  0.067
   12  0.000  0.004  0.062  0.000  0.000  0.000  0.000  0.000  0.000  0.067
   13  0.000  0.004  0.062  0.000  0.000  0.000  0.000  0.000  0.000  0.067
   14  0.000  0.004  0.062  0.000  0.000  0.000  0.000  0.000  0.000  0.067
   15  0.000  0.004  0.062  0.000  0.000  0.000  0.000  0.000  0.000  0.067
   16  0.000  0.004  0.062  0.000  0.000  0.000  0.000  0.000  0.000  0.067
   17  0.000  0.000  0.001  0.000  0.000  0.000  0.000  0.000  0.000  0.001
   18  0.000  0.000  0.001  0.000  0.000  0.000  0.000  0.000  0.000  0.001
   19  0.000  0.000  0.001  0.000  0.000  0.000  0.000  0.000  0.000  0.001
   20  0.000  0.000  0.001  0.000  0.000  0.000  0.000  0.000  0.000  0.001
   21  0.000  0.000  0.001  0.000  0.000  0.000  0.000  0.000  0.000  0.001
   22  0.000  0.000  0.001  0.000  0.000  0.000  0.000  0.000  0.000  0.001
   23  0.000  0.000  0.001  0.000  0.000  0.000  0.000  0.000  0.000  0.001
   24  0.000  0.000  0.001  0.000  0.000  0.000  0.000  0.000  0.000  0.001
tot    0.003  0.034  0.620  0.004  0.000  0.000  0.000  0.003  0.001  0.666
```

The filled states of r²SCAN, per eV and atom, summed from VASP's projections with a Gaussian of standard deviation 0.15 eV, and the two spectra in barns per eV and atom, are below. Rows with next to no filled states are left out.

| Binding energy (eV) | Cl s | Cl p | Ca s | Ca p | Ca d | At 1.5 keV | At 6 keV |
| --- | --- | --- | --- | --- | --- | --- | --- |
| -0.4 | 0.000 | 0.004 | 0.000 | 0.000 | 0.000 | 37.2 | 0.386 |
| -0.2 | 0.000 | 0.112 | 0.000 | 0.001 | 0.002 | 135 | 1.4 |
| 0.0 | 0.000 | 0.605 | 0.001 | 0.003 | 0.009 | 298 | 3.1 |
| 0.2 | 0.001 | 0.969 | 0.001 | 0.006 | 0.016 | 449 | 4.68 |
| 0.4 | 0.002 | 0.984 | 0.001 | 0.008 | 0.024 | 540 | 5.65 |
| 0.6 | 0.002 | 1.167 | 0.002 | 0.013 | 0.042 | 587 | 6.17 |
| 0.8 | 0.002 | 1.173 | 0.003 | 0.016 | 0.049 | 577 | 6.1 |
| 1.0 | 0.002 | 0.915 | 0.004 | 0.015 | 0.037 | 505 | 5.39 |
| 1.2 | 0.003 | 0.710 | 0.004 | 0.013 | 0.027 | 426 | 4.62 |
| 1.4 | 0.004 | 0.676 | 0.005 | 0.013 | 0.027 | 380 | 4.2 |
| 1.6 | 0.004 | 0.628 | 0.006 | 0.013 | 0.025 | 363 | 4.06 |
| 1.8 | 0.004 | 0.626 | 0.007 | 0.015 | 0.025 | 369 | 4.16 |
| 2.0 | 0.004 | 0.721 | 0.009 | 0.020 | 0.027 | 383 | 4.36 |
| 2.2 | 0.004 | 0.701 | 0.013 | 0.020 | 0.023 | 373 | 4.33 |
| 2.4 | 0.003 | 0.589 | 0.017 | 0.014 | 0.019 | 325 | 3.88 |
| 2.6 | 0.002 | 0.447 | 0.018 | 0.008 | 0.013 | 249 | 3.06 |
| 2.8 | 0.001 | 0.265 | 0.013 | 0.004 | 0.007 | 158 | 1.99 |
| 3.0 | 0.000 | 0.092 | 0.005 | 0.002 | 0.002 | 77.3 | 0.982 |
| 3.2 | 0.000 | 0.012 | 0.001 | 0.000 | 0.000 | 26.5 | 0.338 |
| 12.6 | 0.007 | 0.000 | 0.000 | 0.000 | 0.000 | 160 | 5.75 |
| 12.8 | 0.181 | 0.000 | 0.000 | 0.002 | 0.001 | 559 | 20.1 |
| 13.0 | 0.956 | 0.000 | 0.001 | 0.013 | 0.004 | 1150 | 41.2 |
| 13.2 | 1.291 | 0.000 | 0.002 | 0.018 | 0.005 | 1500 | 53.8 |
| 13.4 | 0.991 | 0.000 | 0.001 | 0.015 | 0.004 | 1420 | 50.8 |
| 13.6 | 0.784 | 0.000 | 0.002 | 0.014 | 0.002 | 1100 | 39.4 |
| 13.8 | 0.485 | 0.000 | 0.003 | 0.009 | 0.001 | 720 | 25.8 |
| 14.0 | 0.198 | 0.000 | 0.002 | 0.003 | 0.000 | 371 | 13.3 |
| 14.2 | 0.033 | 0.000 | 0.000 | 0.000 | 0.000 | 138 | 4.94 |
| 14.4 | 0.002 | 0.000 | 0.000 | 0.000 | 0.000 | 33.9 | 1.22 |
| 19.6 | 0.000 | 0.000 | 0.000 | 0.040 | 0.000 | 614 | 7.69 |
| 19.8 | 0.002 | 0.000 | 0.000 | 1.009 | 0.000 | 1910 | 23.9 |
| 20.0 | 0.012 | 0.001 | 0.000 | 4.451 | 0.000 | 3230 | 40.4 |
| 20.2 | 0.012 | 0.001 | 0.000 | 3.486 | 0.000 | 2960 | 37.1 |
| 20.4 | 0.002 | 0.000 | 0.000 | 0.488 | 0.000 | 1480 | 18.5 |
| 20.6 | 0.000 | 0.000 | 0.000 | 0.012 | 0.000 | 401 | 5.03 |

The peaks at 1.5 keV are below. A peak's place in LAK is the energy that has the same share of the electrons above it.

| Phase | Binding energy (eV) | In LAK (eV) | Height (b/eV per atom) | Made of |
| --- | --- | --- | --- | --- |
| CaCl2 | 0.7 ± <0.1 | 0.7 | 591 | Cl p 97% |
| CaCl2 | 13.3 ± 0.2 | 13.5 | 1500 | Cl s 99% |
| CaCl2 | 20.1 ± 0.2 | 20.3 | 3340 | Ca p 100% |

### KCaCl3, a competing phase

In r²SCAN, on a 7×4×3 mesh, the highest filled level is at 0.4803 eV. The settings and the last cycles are below, and then, as a sample of VASP's projections, those of the highest filled band at the first k-point. The atoms are 6 Cl, 2 K, 2 Ca, in that order.

```
ENCUT = 500
ISMEAR = 0
SIGMA = 0.03
METAGGA = R2SCAN
LORBIT = 1
RWIGS = 1.1 1.45 1.45

       N       E                     dE             d eps       ncg     rms          rms(c)
DAV:   5    -0.102721335537E+03   -0.51254E-04   -0.18578E-04  4464   0.135E-01    0.505E-02
DAV:   6    -0.102721341322E+03   -0.57856E-05   -0.10681E-05  2376   0.309E-02
   1 F= -.10272134E+03 E0= -.10272134E+03  d E =-.305212E-25

band    40 # energy    0.48032527 # occ.  2.00000000
ion      s     py     pz     px    dxy    dyz    dz2    dxz  x2-y2    tot
    1  0.000  0.047  0.082  0.000  0.000  0.000  0.000  0.000  0.000  0.129
    2  0.000  0.047  0.082  0.000  0.000  0.000  0.000  0.000  0.000  0.129
    3  0.000  0.047  0.082  0.000  0.000  0.000  0.000  0.000  0.000  0.129
    4  0.000  0.047  0.082  0.000  0.000  0.000  0.000  0.000  0.000  0.129
    5  0.000  0.000  0.069  0.000  0.000  0.000  0.000  0.000  0.000  0.069
    6  0.000  0.000  0.069  0.000  0.000  0.000  0.000  0.000  0.000  0.069
    7  0.000  0.000  0.001  0.000  0.000  0.000  0.000  0.000  0.000  0.001
    8  0.000  0.000  0.001  0.000  0.000  0.000  0.000  0.000  0.000  0.001
    9  0.000  0.001  0.000  0.000  0.000  0.000  0.000  0.000  0.000  0.002
   10  0.000  0.001  0.000  0.000  0.000  0.000  0.000  0.000  0.000  0.002
tot    0.000  0.190  0.469  0.000  0.000  0.000  0.000  0.000  0.000  0.659
```

In LAK, on a 7×4×3 mesh, the highest filled level is at 0.4195 eV. The settings and the last cycles are below, and then, as a sample of VASP's projections, those of the highest filled band at the first k-point. The atoms are 6 Cl, 2 K, 2 Ca, in that order.

```
ENCUT = 500
ISMEAR = 0
SIGMA = 0.03
METAGGA = LAK
LORBIT = 1
RWIGS = 1.1 1.45 1.45

       N       E                     dE             d eps       ncg     rms          rms(c)
DAV:   6    -0.282769494592E+02   -0.23808E-04   -0.11616E-04  4384   0.783E-02    0.579E-02
DAV:   7    -0.282769417213E+02    0.77379E-05   -0.51818E-06  2280   0.271E-02
   1 F= -.28276942E+02 E0= -.28276942E+02  d E =-.891197E-28

band    40 # energy    0.41953372 # occ.  2.00000000
ion      s     py     pz     px    dxy    dyz    dz2    dxz  x2-y2    tot
    1  0.000  0.048  0.082  0.000  0.000  0.000  0.000  0.000  0.000  0.130
    2  0.000  0.048  0.082  0.000  0.000  0.000  0.000  0.000  0.000  0.130
    3  0.000  0.048  0.082  0.000  0.000  0.000  0.000  0.000  0.000  0.130
    4  0.000  0.048  0.082  0.000  0.000  0.000  0.000  0.000  0.000  0.130
    5  0.000  0.000  0.066  0.000  0.000  0.000  0.000  0.000  0.000  0.066
    6  0.000  0.000  0.066  0.000  0.000  0.000  0.000  0.000  0.000  0.066
    7  0.000  0.000  0.001  0.000  0.000  0.000  0.000  0.000  0.000  0.001
    8  0.000  0.000  0.001  0.000  0.000  0.000  0.000  0.000  0.000  0.001
    9  0.000  0.001  0.000  0.000  0.000  0.000  0.000  0.000  0.000  0.002
   10  0.000  0.001  0.000  0.000  0.000  0.000  0.000  0.000  0.000  0.002
tot    0.000  0.195  0.462  0.000  0.000  0.000  0.000  0.000  0.000  0.658
```

The filled states of r²SCAN, per eV and atom, summed from VASP's projections with a Gaussian of standard deviation 0.15 eV, and the two spectra in barns per eV and atom, are below. Rows with next to no filled states are left out.

| Binding energy (eV) | Cl s | Cl p | K s | K p | K d | Ca s | Ca p | Ca d | At 1.5 keV | At 6 keV |
| --- | --- | --- | --- | --- | --- | --- | --- | --- | --- | --- |
| -0.4 | 0.000 | 0.001 | 0.000 | 0.000 | 0.000 | 0.000 | 0.000 | 0.000 | 18.6 | 0.193 |
| -0.2 | 0.000 | 0.034 | 0.000 | 0.000 | 0.000 | 0.000 | 0.000 | 0.000 | 87.6 | 0.908 |
| 0.0 | 0.000 | 0.354 | 0.000 | 0.001 | 0.001 | 0.000 | 0.001 | 0.002 | 247 | 2.57 |
| 0.2 | 0.001 | 1.003 | 0.000 | 0.003 | 0.004 | 0.000 | 0.003 | 0.007 | 449 | 4.66 |
| 0.4 | 0.001 | 1.190 | 0.001 | 0.005 | 0.005 | 0.000 | 0.006 | 0.010 | 585 | 6.1 |
| 0.6 | 0.001 | 1.209 | 0.001 | 0.007 | 0.005 | 0.001 | 0.012 | 0.017 | 632 | 6.62 |
| 0.8 | 0.001 | 1.156 | 0.001 | 0.007 | 0.005 | 0.002 | 0.014 | 0.031 | 638 | 6.72 |
| 1.0 | 0.002 | 1.202 | 0.001 | 0.008 | 0.005 | 0.002 | 0.016 | 0.050 | 628 | 6.66 |
| 1.2 | 0.002 | 1.096 | 0.002 | 0.008 | 0.004 | 0.003 | 0.018 | 0.049 | 591 | 6.34 |
| 1.4 | 0.003 | 0.943 | 0.003 | 0.008 | 0.003 | 0.004 | 0.020 | 0.033 | 528 | 5.77 |
| 1.6 | 0.002 | 0.841 | 0.004 | 0.008 | 0.003 | 0.006 | 0.020 | 0.023 | 447 | 5.04 |
| 1.8 | 0.002 | 0.576 | 0.003 | 0.004 | 0.002 | 0.016 | 0.011 | 0.013 | 347 | 4.13 |
| 2.0 | 0.002 | 0.430 | 0.002 | 0.002 | 0.001 | 0.025 | 0.005 | 0.008 | 238 | 3.02 |
| 2.2 | 0.001 | 0.179 | 0.000 | 0.001 | 0.001 | 0.013 | 0.001 | 0.003 | 130 | 1.73 |
| 2.4 | 0.000 | 0.022 | 0.000 | 0.000 | 0.000 | 0.002 | 0.000 | 0.000 | 48.5 | 0.662 |
| 2.6 | 0.000 | 0.001 | 0.000 | 0.000 | 0.000 | 0.000 | 0.000 | 0.000 | 11.2 | 0.155 |
| 10.6 | 0.001 | 0.000 | 0.000 | 0.034 | 0.000 | 0.000 | 0.000 | 0.000 | 297 | 3.7 |
| 10.8 | 0.014 | 0.001 | 0.000 | 0.703 | 0.000 | 0.000 | 0.000 | 0.000 | 874 | 10.9 |
| 11.0 | 0.048 | 0.003 | 0.000 | 2.663 | 0.000 | 0.000 | 0.000 | 0.000 | 1400 | 17.4 |
| 11.2 | 0.031 | 0.002 | 0.000 | 1.833 | 0.000 | 0.000 | 0.000 | 0.000 | 1230 | 15.2 |
| 11.4 | 0.004 | 0.000 | 0.000 | 0.229 | 0.000 | 0.000 | 0.000 | 0.000 | 585 | 7.25 |
| 11.6 | 0.000 | 0.000 | 0.000 | 0.005 | 0.000 | 0.000 | 0.000 | 0.000 | 152 | 1.88 |
| 12.6 | 0.017 | 0.000 | 0.000 | 0.000 | 0.000 | 0.000 | 0.000 | 0.000 | 284 | 10.1 |
| 12.8 | 0.356 | 0.000 | 0.000 | 0.005 | 0.000 | 0.000 | 0.006 | 0.001 | 909 | 32.4 |
| 13.0 | 1.546 | 0.000 | 0.000 | 0.028 | 0.001 | 0.001 | 0.023 | 0.005 | 1660 | 59.2 |
| 13.2 | 1.671 | 0.000 | 0.000 | 0.040 | 0.000 | 0.003 | 0.021 | 0.005 | 1780 | 63.2 |
| 13.4 | 0.644 | 0.000 | 0.000 | 0.018 | 0.000 | 0.003 | 0.006 | 0.001 | 1140 | 40.6 |
| 13.6 | 0.111 | 0.000 | 0.000 | 0.003 | 0.000 | 0.001 | 0.001 | 0.000 | 454 | 16.2 |
| 13.8 | 0.006 | 0.000 | 0.000 | 0.000 | 0.000 | 0.000 | 0.000 | 0.000 | 113 | 4.04 |
| 19.2 | 0.000 | 0.000 | 0.000 | 0.000 | 0.000 | 0.000 | 0.005 | 0.000 | 206 | 2.58 |
| 19.4 | 0.001 | 0.000 | 0.000 | 0.000 | 0.000 | 0.000 | 0.223 | 0.000 | 803 | 10.1 |
| 19.6 | 0.007 | 0.002 | 0.000 | 0.000 | 0.000 | 0.000 | 1.862 | 0.000 | 1710 | 21.4 |
| 19.8 | 0.012 | 0.003 | 0.000 | 0.000 | 0.000 | 0.000 | 2.800 | 0.000 | 1970 | 24.7 |
| 20.0 | 0.004 | 0.001 | 0.000 | 0.000 | 0.000 | 0.000 | 0.752 | 0.000 | 1240 | 15.5 |
| 20.2 | 0.000 | 0.000 | 0.000 | 0.000 | 0.000 | 0.000 | 0.036 | 0.000 | 422 | 5.31 |
| 27.8 | 0.000 | 0.000 | 0.001 | 0.000 | 0.000 | 0.000 | 0.000 | 0.000 | 105 | 4.16 |
| 28.0 | 0.000 | 0.000 | 0.061 | 0.000 | 0.000 | 0.000 | 0.000 | 0.000 | 426 | 16.9 |
| 28.2 | 0.000 | 0.000 | 0.587 | 0.000 | 0.000 | 0.000 | 0.000 | 0.000 | 936 | 37.2 |
| 28.4 | 0.000 | 0.000 | 0.962 | 0.000 | 0.000 | 0.000 | 0.000 | 0.000 | 1110 | 44.2 |
| 28.6 | 0.000 | 0.000 | 0.267 | 0.000 | 0.000 | 0.000 | 0.000 | 0.000 | 713 | 28.3 |
| 28.8 | 0.000 | 0.000 | 0.013 | 0.000 | 0.000 | 0.000 | 0.000 | 0.000 | 247 | 9.81 |

The peaks at 1.5 keV are below. A peak's place in LAK is the energy that has the same share of the electrons above it.

| Phase | Binding energy (eV) | In LAK (eV) | Height (b/eV per atom) | Made of |
| --- | --- | --- | --- | --- |
| KCaCl3 | 0.8 ± <0.1 | 0.8 | 638 | Cl p 97% |
| KCaCl3 | 11.1 ± 0.1 | 11.2 | 1420 | K p 97% |
| KCaCl3 | 13.1 ± 0.2 | 13.3 | 1830 | Cl s 98% |
| KCaCl3 | 19.7 ± 0.2 | 19.9 | 1980 | Ca p 99% |
| KCaCl3 | 28.4 ± 0.3 | 28.7 | 1110 | K s 100% |

### AgCl, a competing phase

In r²SCAN, on a 9×9×9 mesh, the highest filled level is at 3.5960 eV. The settings and the last cycles are below, and then, as a sample of VASP's projections, those of the highest filled band at the first k-point. The atoms are 1 Cl, 1 Ag, in that order.

```
ENCUT = 500
ISMEAR = 0
SIGMA = 0.03
METAGGA = R2SCAN
LORBIT = 1
RWIGS = 1.1 1.45

       N       E                     dE             d eps       ncg     rms          rms(c)
DAV:   6    -0.265583302821E+02   -0.40144E-05   -0.19047E-05  2656   0.416E-02    0.752E-03
DAV:   7    -0.265583321611E+02   -0.18790E-05   -0.40435E-07  1336   0.106E-02
   1 F= -.26558332E+02 E0= -.26558332E+02  d E =-.573254E-66

band    13 # energy    1.15290193 # occ.  2.00000000
ion      s     py     pz     px    dxy    dyz    dz2    dxz  x2-y2  fy3x2   fxyz   fyz2    fz3   fxz2   fzx2    fx3    tot
    1  0.000  0.000  0.000  0.000  0.000  0.000  0.008  0.000  0.002  0.000  0.000  0.000  0.000  0.000  0.000  0.000  0.010
    2  0.000  0.000  0.000  0.000  0.000  0.000  0.725  0.000  0.186  0.000  0.000  0.000  0.000  0.000  0.000  0.000  0.911
tot    0.000  0.000  0.000  0.000  0.000  0.000  0.733  0.000  0.188  0.000  0.000  0.000  0.000  0.000  0.000  0.000  0.921
```

In LAK, on a 9×9×9 mesh, the highest filled level is at 3.6910 eV. The settings and the last cycles are below, and then, as a sample of VASP's projections, those of the highest filled band at the first k-point. The atoms are 1 Cl, 1 Ag, in that order.

```
ENCUT = 500
ISMEAR = 0
SIGMA = 0.03
METAGGA = LAK
LORBIT = 1
RWIGS = 1.1 1.45

       N       E                     dE             d eps       ncg     rms          rms(c)
DAV:   8     0.282469482568E+02   -0.32029E-05   -0.14818E-06  1584   0.157E-02    0.146E-03
DAV:   9     0.282469501916E+02    0.19348E-05   -0.58478E-07  1136   0.900E-03
   1 F= 0.28246950E+02 E0= 0.28246950E+02  d E =-.220168E-18

band    13 # energy    1.32492406 # occ.  2.00000000
ion      s     py     pz     px    dxy    dyz    dz2    dxz  x2-y2  fy3x2   fxyz   fyz2    fz3   fxz2   fzx2    fx3    tot
    1  0.000  0.000  0.000  0.000  0.000  0.000  0.000  0.000  0.009  0.000  0.000  0.000  0.000  0.000  0.000  0.000  0.010
    2  0.000  0.000  0.000  0.000  0.000  0.000  0.028  0.000  0.886  0.000  0.000  0.000  0.000  0.000  0.000  0.000  0.914
tot    0.000  0.000  0.000  0.000  0.000  0.000  0.028  0.000  0.895  0.000  0.000  0.000  0.000  0.000  0.000  0.000  0.924
```

The filled states of r²SCAN, per eV and atom, summed from VASP's projections with a Gaussian of standard deviation 0.15 eV, and the two spectra in barns per eV and atom, are below. Rows with next to no filled states are left out.

| Binding energy (eV) | Cl s | Cl p | Cl d | Ag s | Ag p | Ag d | Ag f | At 1.5 keV | At 6 keV |
| --- | --- | --- | --- | --- | --- | --- | --- | --- | --- |
| -0.4 | 0.000 | 0.002 | 0.000 | 0.000 | 0.000 | 0.003 | 0.000 | 76.7 | 0.88 |
| -0.2 | 0.000 | 0.034 | 0.000 | 0.000 | 0.000 | 0.055 | 0.000 | 269 | 3.09 |
| 0.0 | 0.000 | 0.139 | 0.000 | 0.000 | 0.001 | 0.234 | 0.000 | 612 | 7.09 |
| 0.2 | 0.002 | 0.249 | 0.001 | 0.001 | 0.005 | 0.449 | 0.001 | 974 | 11.3 |
| 0.4 | 0.003 | 0.291 | 0.002 | 0.002 | 0.007 | 0.542 | 0.001 | 1170 | 13.7 |
| 0.6 | 0.003 | 0.203 | 0.002 | 0.005 | 0.007 | 0.426 | 0.001 | 1250 | 14.9 |
| 0.8 | 0.007 | 0.239 | 0.003 | 0.008 | 0.012 | 0.602 | 0.002 | 1400 | 16.8 |
| 1.0 | 0.009 | 0.264 | 0.004 | 0.012 | 0.013 | 0.690 | 0.002 | 1540 | 18.6 |
| 1.2 | 0.007 | 0.183 | 0.004 | 0.013 | 0.010 | 0.585 | 0.002 | 1720 | 20.9 |
| 1.4 | 0.013 | 0.188 | 0.004 | 0.013 | 0.012 | 0.830 | 0.002 | 2350 | 28.3 |
| 1.6 | 0.013 | 0.231 | 0.004 | 0.020 | 0.012 | 1.333 | 0.003 | 3800 | 45.3 |
| 1.8 | 0.011 | 0.306 | 0.004 | 0.033 | 0.012 | 2.786 | 0.004 | 5860 | 69.2 |
| 2.0 | 0.008 | 0.206 | 0.005 | 0.021 | 0.007 | 3.860 | 0.003 | 7330 | 85.9 |
| 2.2 | 0.005 | 0.083 | 0.007 | 0.006 | 0.003 | 3.868 | 0.002 | 6970 | 81.2 |
| 2.4 | 0.002 | 0.058 | 0.007 | 0.002 | 0.002 | 2.196 | 0.001 | 4860 | 56.5 |
| 2.6 | 0.001 | 0.034 | 0.003 | 0.001 | 0.001 | 0.756 | 0.001 | 2460 | 28.6 |
| 2.8 | 0.000 | 0.024 | 0.001 | 0.000 | 0.001 | 0.182 | 0.000 | 964 | 11.2 |
| 3.0 | 0.000 | 0.066 | 0.000 | 0.000 | 0.003 | 0.077 | 0.001 | 431 | 5.07 |
| 3.2 | 0.000 | 0.165 | 0.001 | 0.001 | 0.008 | 0.120 | 0.002 | 432 | 5.16 |
| 3.4 | 0.001 | 0.291 | 0.001 | 0.002 | 0.015 | 0.209 | 0.004 | 648 | 7.8 |
| 3.6 | 0.001 | 0.425 | 0.002 | 0.004 | 0.022 | 0.310 | 0.004 | 958 | 11.5 |
| 3.8 | 0.001 | 0.550 | 0.002 | 0.007 | 0.026 | 0.440 | 0.004 | 1360 | 16.3 |
| 4.0 | 0.002 | 0.772 | 0.002 | 0.010 | 0.035 | 0.649 | 0.004 | 1790 | 21.5 |
| 4.2 | 0.002 | 1.020 | 0.002 | 0.015 | 0.043 | 0.889 | 0.004 | 1920 | 23.3 |
| 4.4 | 0.002 | 0.689 | 0.001 | 0.019 | 0.033 | 0.527 | 0.002 | 1550 | 19.4 |
| 4.6 | 0.002 | 0.465 | 0.000 | 0.043 | 0.027 | 0.200 | 0.001 | 1040 | 14.1 |
| 4.8 | 0.003 | 0.503 | 0.000 | 0.072 | 0.022 | 0.192 | 0.001 | 730 | 11.1 |
| 5.0 | 0.002 | 0.384 | 0.000 | 0.071 | 0.011 | 0.142 | 0.001 | 527 | 8.6 |
| 5.2 | 0.001 | 0.190 | 0.000 | 0.043 | 0.003 | 0.063 | 0.000 | 315 | 5.38 |
| 5.4 | 0.000 | 0.064 | 0.000 | 0.016 | 0.001 | 0.020 | 0.000 | 142 | 2.52 |
| 5.6 | 0.000 | 0.011 | 0.000 | 0.003 | 0.000 | 0.003 | 0.000 | 46.6 | 0.855 |
| 15.0 | 0.035 | 0.000 | 0.000 | 0.000 | 0.000 | 0.001 | 0.000 | 360 | 12.8 |
| 15.2 | 0.535 | 0.000 | 0.000 | 0.001 | 0.004 | 0.007 | 0.001 | 991 | 35.4 |
| 15.4 | 1.591 | 0.000 | 0.000 | 0.006 | 0.014 | 0.018 | 0.003 | 1540 | 55 |
| 15.6 | 1.132 | 0.000 | 0.000 | 0.010 | 0.010 | 0.009 | 0.002 | 1390 | 49.7 |
| 15.8 | 0.327 | 0.000 | 0.000 | 0.006 | 0.002 | 0.001 | 0.000 | 753 | 27.1 |
| 16.0 | 0.053 | 0.000 | 0.000 | 0.001 | 0.000 | 0.000 | 0.000 | 259 | 9.35 |
| 16.2 | 0.003 | 0.000 | 0.000 | 0.000 | 0.000 | 0.000 | 0.000 | 58.5 | 2.12 |

The peaks at 1.5 keV are below. A peak's place in LAK is the energy that has the same share of the electrons above it.

| Phase | Binding energy (eV) | In LAK (eV) | Height (b/eV per atom) | Made of |
| --- | --- | --- | --- | --- |
| AgCl | 2.1 ± <0.1 | 2.1 | 7420 | Ag d 99% |
| AgCl | 4.2 ± 0.1 | 4.1 | 1920 | Ag d 75%, Cl p 22% |
| AgCl | 15.5 ± 0.2 | 15.7 | 1560 | Cl s 98% |

### NaCl, a competing phase

In r²SCAN, on a 9×9×9 mesh, the highest filled level is at -0.5687 eV. The settings and the last cycles are below, and then, as a sample of VASP's projections, those of the highest filled band at the first k-point. The atoms are 1 Na, 1 Cl, in that order.

```
ENCUT = 500
ISMEAR = 0
SIGMA = 0.03
METAGGA = R2SCAN
LORBIT = 1
RWIGS = 1.45 1.1

       N       E                     dE             d eps       ncg     rms          rms(c)
DAV:   6    -0.137932856476E+02    0.87031E-05   -0.96572E-07  1632   0.729E-03    0.323E-03
DAV:   7    -0.137932863134E+02   -0.66580E-06   -0.84778E-09   752   0.707E-04
   1 F= -.13793286E+02 E0= -.13793286E+02  d E =-.117564E-19

band     7 # energy   -0.56865113 # occ.  2.00000000
ion      s     py     pz     px    dxy    dyz    dz2    dxz  x2-y2    tot
    1  0.000  0.005  0.005  0.005  0.000  0.000  0.000  0.000  0.000  0.014
    2  0.000  0.218  0.218  0.218  0.000  0.000  0.000  0.000  0.000  0.653
tot    0.000  0.222  0.222  0.222  0.000  0.000  0.000  0.000  0.000  0.667
```

In LAK, on a 9×9×9 mesh, the highest filled level is at -0.6495 eV. The settings and the last cycles are below, and then, as a sample of VASP's projections, those of the highest filled band at the first k-point. The atoms are 1 Na, 1 Cl, in that order.

```
ENCUT = 500
ISMEAR = 0
SIGMA = 0.03
METAGGA = LAK
LORBIT = 1
RWIGS = 1.45 1.1

       N       E                     dE             d eps       ncg     rms          rms(c)
DAV:   8    -0.444307058008E+01    0.32821E-05   -0.13860E-08   816   0.952E-04    0.511E-04
DAV:   9    -0.444306910180E+01    0.14783E-05   -0.27486E-09   672   0.394E-04
   1 F= -.44430691E+01 E0= -.44430691E+01  d E =-.491752E-19

band     7 # energy   -0.64946454 # occ.  2.00000000
ion      s     py     pz     px    dxy    dyz    dz2    dxz  x2-y2    tot
    1  0.000  0.005  0.005  0.005  0.000  0.000  0.000  0.000  0.000  0.014
    2  0.000  0.218  0.218  0.218  0.000  0.000  0.000  0.000  0.000  0.653
tot    0.000  0.222  0.222  0.222  0.000  0.000  0.000  0.000  0.000  0.667
```

The filled states of r²SCAN, per eV and atom, summed from VASP's projections with a Gaussian of standard deviation 0.15 eV, and the two spectra in barns per eV and atom, are below. Rows with next to no filled states are left out.

| Binding energy (eV) | Na s | Na p | Na d | Cl s | Cl p | At 1.5 keV | At 6 keV |
| --- | --- | --- | --- | --- | --- | --- | --- |
| -0.4 | 0.000 | 0.000 | 0.000 | 0.000 | 0.001 | 18.6 | 0.192 |
| -0.2 | 0.000 | 0.001 | 0.000 | 0.000 | 0.040 | 86.7 | 0.893 |
| 0.0 | 0.000 | 0.005 | 0.006 | 0.000 | 0.326 | 257 | 2.65 |
| 0.2 | 0.001 | 0.015 | 0.024 | 0.000 | 1.032 | 504 | 5.21 |
| 0.4 | 0.004 | 0.032 | 0.038 | 0.001 | 1.589 | 682 | 7.06 |
| 0.6 | 0.008 | 0.042 | 0.027 | 0.001 | 1.431 | 671 | 6.98 |
| 0.8 | 0.010 | 0.035 | 0.014 | 0.002 | 0.934 | 523 | 5.48 |
| 1.0 | 0.011 | 0.027 | 0.007 | 0.002 | 0.587 | 375 | 4 |
| 1.2 | 0.016 | 0.020 | 0.006 | 0.002 | 0.460 | 312 | 3.41 |
| 1.4 | 0.030 | 0.022 | 0.007 | 0.003 | 0.557 | 333 | 3.7 |
| 1.6 | 0.050 | 0.036 | 0.009 | 0.004 | 0.821 | 352 | 3.93 |
| 1.8 | 0.041 | 0.022 | 0.006 | 0.002 | 0.562 | 279 | 3.12 |
| 2.0 | 0.018 | 0.004 | 0.002 | 0.000 | 0.184 | 150 | 1.68 |
| 2.2 | 0.004 | 0.000 | 0.000 | 0.000 | 0.031 | 53.4 | 0.603 |
| 2.4 | 0.000 | 0.000 | 0.000 | 0.000 | 0.002 | 12.6 | 0.143 |
| 12.4 | 0.000 | 0.000 | 0.000 | 0.004 | 0.000 | 169 | 6.07 |
| 12.6 | 0.000 | 0.001 | 0.001 | 0.163 | 0.000 | 629 | 22.7 |
| 12.8 | 0.002 | 0.010 | 0.006 | 1.124 | 0.000 | 1310 | 47.3 |
| 13.0 | 0.006 | 0.016 | 0.007 | 1.623 | 0.000 | 1560 | 56.3 |
| 13.2 | 0.005 | 0.006 | 0.002 | 0.669 | 0.000 | 1080 | 39 |
| 13.4 | 0.002 | 0.001 | 0.000 | 0.122 | 0.000 | 454 | 16.3 |
| 13.6 | 0.000 | 0.000 | 0.000 | 0.009 | 0.000 | 118 | 4.26 |
| 20.8 | 0.000 | 0.001 | 0.000 | 0.000 | 0.000 | 77.6 | 0.504 |
| 21.0 | 0.000 | 0.092 | 0.000 | 0.000 | 0.000 | 419 | 2.73 |
| 21.2 | 0.000 | 2.009 | 0.000 | 0.001 | 0.000 | 1220 | 7.96 |
| 21.4 | 0.000 | 7.474 | 0.000 | 0.002 | 0.001 | 1930 | 12.6 |
| 21.6 | 0.000 | 4.728 | 0.000 | 0.002 | 0.000 | 1650 | 10.7 |
| 21.8 | 0.000 | 0.509 | 0.000 | 0.000 | 0.000 | 760 | 4.94 |
| 22.0 | 0.000 | 0.009 | 0.000 | 0.000 | 0.000 | 189 | 1.23 |

The peaks at 1.5 keV are below. A peak's place in LAK is the energy that has the same share of the electrons above it.

| Phase | Binding energy (eV) | In LAK (eV) | Height (b/eV per atom) | Made of |
| --- | --- | --- | --- | --- |
| NaCl | 0.5 ± <0.1 | 0.5 | 701 | Cl p 99% |
| NaCl | 13.0 ± 0.2 | 13.2 | 1560 | Cl s 100% |
| NaCl | 21.4 ± 0.1 | 21.5 | 1930 | Na p 100% |

### HgCl, a competing phase

In r²SCAN, on a 7×7×5 mesh, the highest filled level is at 1.6523 eV. The settings and the last cycles are below, and then, as a sample of VASP's projections, those of the highest filled band at the first k-point. The atoms are 2 Cl, 2 Hg, in that order.

```
ENCUT = 500
ISMEAR = 0
SIGMA = 0.03
METAGGA = R2SCAN
LORBIT = 1
RWIGS = 1.1 1.32

       N       E                     dE             d eps       ncg     rms          rms(c)
DAV:   5    -0.113418432051E+03   -0.28862E-05   -0.25480E-04  6992   0.189E-01    0.388E-02
DAV:   6    -0.113418433560E+03   -0.15087E-05   -0.11733E-05  4976   0.461E-02
   1 F= -.11341843E+03 E0= -.11341843E+03  d E =-.767849E-11

band    27 # energy    0.10968659 # occ.  2.00000000
ion      s     py     pz     px    dxy    dyz    dz2    dxz  x2-y2  fy3x2   fxyz   fyz2    fz3   fxz2   fzx2    fx3    tot
    1  0.000  0.154  0.000  0.154  0.000  0.000  0.000  0.000  0.000  0.000  0.000  0.000  0.000  0.000  0.000  0.000  0.309
    2  0.000  0.154  0.000  0.154  0.000  0.000  0.000  0.000  0.000  0.000  0.000  0.000  0.000  0.000  0.000  0.000  0.309
    3  0.000  0.001  0.000  0.001  0.000  0.003  0.000  0.003  0.000  0.000  0.000  0.000  0.000  0.000  0.000  0.000  0.009
    4  0.000  0.001  0.000  0.001  0.000  0.003  0.000  0.003  0.000  0.000  0.000  0.000  0.000  0.000  0.000  0.000  0.009
tot    0.000  0.310  0.000  0.310  0.000  0.006  0.000  0.006  0.000  0.001  0.000  0.001  0.000  0.001  0.000  0.001  0.636
```

In LAK, on a 7×7×5 mesh, the highest filled level is at 1.7419 eV. The settings and the last cycles are below, and then, as a sample of VASP's projections, those of the highest filled band at the first k-point. The atoms are 2 Cl, 2 Hg, in that order.

```
ENCUT = 500
ISMEAR = 0
SIGMA = 0.03
METAGGA = LAK
LORBIT = 1
RWIGS = 1.1 1.32

       N       E                     dE             d eps       ncg     rms          rms(c)
DAV:   6     0.114670595634E+03   -0.41489E-05   -0.42549E-05  7420   0.110E-01    0.286E-02
DAV:   7     0.114670599048E+03    0.34142E-05   -0.90870E-06  4490   0.300E-02
   1 F= 0.11467060E+03 E0= 0.11467060E+03  d E =-.960635E-20

band    27 # energy    0.14895218 # occ.  2.00000000
ion      s     py     pz     px    dxy    dyz    dz2    dxz  x2-y2  fy3x2   fxyz   fyz2    fz3   fxz2   fzx2    fx3    tot
    1  0.000  0.155  0.000  0.155  0.000  0.000  0.000  0.000  0.000  0.000  0.000  0.000  0.000  0.000  0.000  0.000  0.309
    2  0.000  0.155  0.000  0.155  0.000  0.000  0.000  0.000  0.000  0.000  0.000  0.000  0.000  0.000  0.000  0.000  0.309
    3  0.000  0.001  0.000  0.001  0.000  0.003  0.000  0.003  0.000  0.000  0.000  0.000  0.000  0.000  0.000  0.000  0.009
    4  0.000  0.001  0.000  0.001  0.000  0.003  0.000  0.003  0.000  0.000  0.000  0.000  0.000  0.000  0.000  0.000  0.009
tot    0.000  0.311  0.000  0.311  0.000  0.006  0.000  0.006  0.000  0.000  0.000  0.001  0.000  0.001  0.000  0.000  0.637
```

The filled states of r²SCAN, per eV and atom, summed from VASP's projections with a Gaussian of standard deviation 0.15 eV, and the two spectra in barns per eV and atom, are below. Rows with next to no filled states are left out.

| Binding energy (eV) | Cl s | Cl p | Cl d | Hg s | Hg p | Hg d | At 1.5 keV | At 6 keV |
| --- | --- | --- | --- | --- | --- | --- | --- | --- |
| -0.2 | 0.000 | 0.014 | 0.000 | 0.007 | 0.001 | 0.002 | 59.7 | 2.66 |
| 0.0 | 0.000 | 0.076 | 0.000 | 0.042 | 0.007 | 0.011 | 152 | 6.75 |
| 0.2 | 0.001 | 0.192 | 0.001 | 0.103 | 0.020 | 0.026 | 256 | 11.4 |
| 0.4 | 0.002 | 0.227 | 0.001 | 0.117 | 0.024 | 0.027 | 316 | 13.7 |
| 0.6 | 0.002 | 0.191 | 0.001 | 0.088 | 0.020 | 0.024 | 352 | 14.1 |
| 0.8 | 0.001 | 0.279 | 0.000 | 0.063 | 0.016 | 0.054 | 442 | 15.3 |
| 1.0 | 0.001 | 0.455 | 0.000 | 0.045 | 0.015 | 0.095 | 590 | 17.8 |
| 1.2 | 0.001 | 0.646 | 0.000 | 0.024 | 0.014 | 0.116 | 747 | 20.4 |
| 1.4 | 0.001 | 0.965 | 0.001 | 0.016 | 0.023 | 0.130 | 846 | 21.8 |
| 1.6 | 0.001 | 0.908 | 0.001 | 0.013 | 0.030 | 0.115 | 823 | 21 |
| 1.8 | 0.001 | 0.621 | 0.001 | 0.010 | 0.026 | 0.098 | 709 | 18.8 |
| 2.0 | 0.001 | 0.455 | 0.000 | 0.009 | 0.022 | 0.093 | 601 | 16.8 |
| 2.2 | 0.002 | 0.408 | 0.000 | 0.012 | 0.024 | 0.091 | 523 | 15.3 |
| 2.4 | 0.002 | 0.329 | 0.000 | 0.014 | 0.021 | 0.075 | 446 | 13.6 |
| 2.6 | 0.003 | 0.225 | 0.000 | 0.021 | 0.015 | 0.057 | 378 | 12.3 |
| 2.8 | 0.005 | 0.168 | 0.000 | 0.033 | 0.009 | 0.055 | 371 | 13.1 |
| 3.0 | 0.007 | 0.178 | 0.000 | 0.060 | 0.007 | 0.074 | 457 | 17.2 |
| 3.2 | 0.009 | 0.249 | 0.001 | 0.104 | 0.009 | 0.121 | 598 | 23.3 |
| 3.4 | 0.008 | 0.261 | 0.001 | 0.126 | 0.008 | 0.150 | 711 | 28.4 |
| 3.6 | 0.007 | 0.216 | 0.001 | 0.137 | 0.005 | 0.168 | 750 | 30.5 |
| 3.8 | 0.005 | 0.158 | 0.001 | 0.130 | 0.002 | 0.174 | 702 | 28.9 |
| 4.0 | 0.003 | 0.110 | 0.000 | 0.098 | 0.001 | 0.145 | 584 | 24 |
| 4.2 | 0.001 | 0.046 | 0.000 | 0.040 | 0.000 | 0.063 | 670 | 26.4 |
| 4.4 | 0.000 | 0.009 | 0.000 | 0.006 | 0.000 | 0.139 | 1740 | 65.7 |
| 4.6 | 0.004 | 0.030 | 0.001 | 0.002 | 0.003 | 1.139 | 4430 | 167 |
| 4.8 | 0.012 | 0.101 | 0.003 | 0.006 | 0.008 | 2.823 | 7940 | 298 |
| 5.0 | 0.012 | 0.170 | 0.004 | 0.009 | 0.011 | 3.687 | 10300 | 388 |
| 5.2 | 0.007 | 0.216 | 0.004 | 0.012 | 0.013 | 3.938 | 10100 | 377 |
| 5.4 | 0.003 | 0.131 | 0.002 | 0.008 | 0.007 | 2.270 | 7210 | 270 |
| 5.6 | 0.000 | 0.028 | 0.001 | 0.002 | 0.001 | 0.563 | 4460 | 167 |
| 5.8 | 0.000 | 0.023 | 0.001 | 0.001 | 0.001 | 1.108 | 3970 | 149 |
| 6.0 | 0.000 | 0.047 | 0.002 | 0.002 | 0.002 | 2.022 | 4100 | 154 |
| 6.2 | 0.000 | 0.023 | 0.001 | 0.001 | 0.001 | 0.837 | 2840 | 107 |
| 6.4 | 0.000 | 0.002 | 0.000 | 0.000 | 0.000 | 0.075 | 1220 | 45.9 |
| 6.6 | 0.001 | 0.002 | 0.000 | 0.002 | 0.000 | 0.023 | 725 | 27.6 |
| 6.8 | 0.008 | 0.028 | 0.001 | 0.023 | 0.003 | 0.331 | 1290 | 49.3 |
| 7.0 | 0.022 | 0.079 | 0.003 | 0.065 | 0.008 | 0.919 | 1810 | 69.2 |
| 7.2 | 0.011 | 0.040 | 0.002 | 0.032 | 0.004 | 0.459 | 1410 | 54.1 |
| 7.4 | 0.001 | 0.004 | 0.000 | 0.003 | 0.000 | 0.041 | 602 | 23 |
| 7.6 | 0.000 | 0.000 | 0.000 | 0.000 | 0.000 | 0.001 | 139 | 5.33 |
| 14.0 | 0.004 | 0.000 | 0.000 | 0.000 | 0.000 | 0.000 | 127 | 4.61 |
| 14.2 | 0.116 | 0.000 | 0.000 | 0.000 | 0.001 | 0.002 | 494 | 17.9 |
| 14.4 | 0.784 | 0.002 | 0.000 | 0.003 | 0.004 | 0.014 | 1120 | 40.9 |
| 14.6 | 1.461 | 0.003 | 0.000 | 0.009 | 0.007 | 0.024 | 1530 | 55.7 |
| 14.8 | 0.978 | 0.002 | 0.000 | 0.010 | 0.005 | 0.013 | 1270 | 46.4 |
| 15.0 | 0.271 | 0.001 | 0.000 | 0.004 | 0.001 | 0.003 | 658 | 24 |
| 15.2 | 0.025 | 0.000 | 0.000 | 0.000 | 0.000 | 0.000 | 212 | 7.74 |
| 15.4 | 0.001 | 0.000 | 0.000 | 0.000 | 0.000 | 0.000 | 42.1 | 1.54 |

The peaks at 1.5 keV are below. A peak's place in LAK is the energy that has the same share of the electrons above it.

| Phase | Binding energy (eV) | In LAK (eV) | Height (b/eV per atom) | Made of |
| --- | --- | --- | --- | --- |
| HgCl | 5.1 ± <0.1 | 5.1 | 10600 | Hg d 99% |
| HgCl | 7.0 ± <0.1 | 7.0 | 1810 | Hg d 95% |
| HgCl | 14.6 ± 0.2 | 14.8 | 1530 | Cl s 96% |

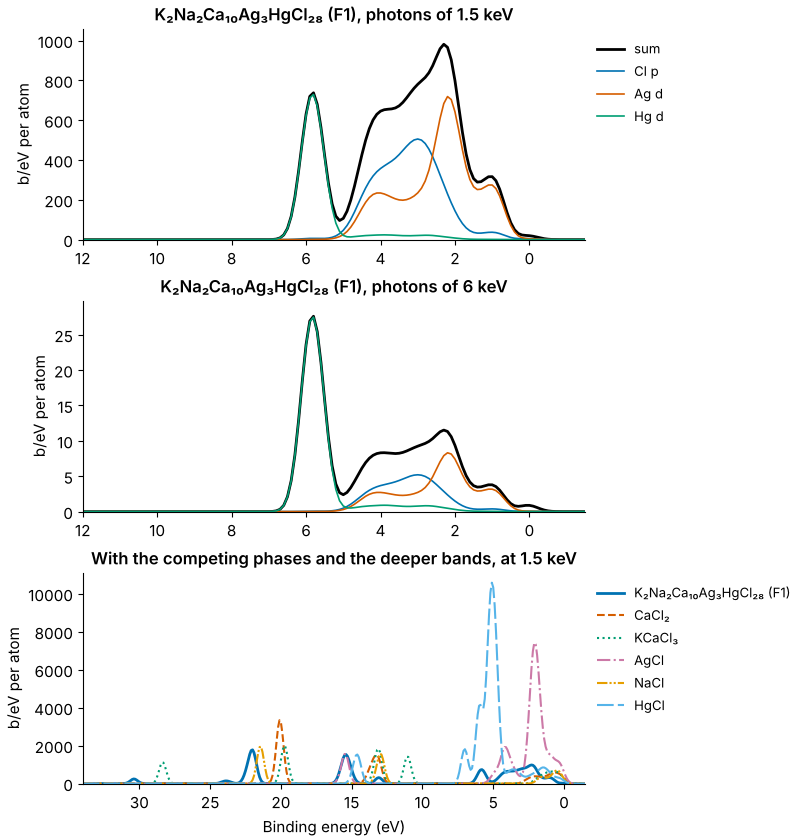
The valence photoemission of K2Na2Ca10Ag3HgCl28 (F1) in r²SCAN without spin–orbit coupling, by orbital at two photon energies, and beside its competing phases. Each crystal's energies are counted from its own valence top, or Fermi level if it has no gap, and lines are drawn 0.6 eV wide. The first two panels are scaled to the upper band, so a deeper peak may run off them.

### Wall times

Each is the whole time from the start to the converged result. Like runs can differ several times over from one machine to another.

```
VASP, r²SCAN, valence states, K2Na2Ca10Ag3HgCl28 (F1-1), 46 atoms, 500 eV, 3×3×3 k-points: 31.7 min on 16 virtual CPU cores (AMD EPYC)
VASP, LAK, valence states, K2Na2Ca10Ag3HgCl28 (F1-1), 46 atoms, 500 eV, 3×3×3 k-points: 59.1 min on 16 virtual CPU cores (AMD EPYC)
VASP, r²SCAN, valence states, CaCl2, 24 atoms, 500 eV, 4×4×2 k-points: 3.6 min on 16 virtual CPU cores (AMD EPYC)
VASP, LAK, valence states, CaCl2, 24 atoms, 500 eV, 4×4×2 k-points: 2.6 min on 16 virtual CPU cores (AMD EPYC)
VASP, r²SCAN, valence states, KCaCl3, 10 atoms, 500 eV, 7×4×3 k-points: 1.2 min on 16 virtual CPU cores (Intel(R) Xeon(R) Processor @ 2.80GHz)
VASP, LAK, valence states, KCaCl3, 10 atoms, 500 eV, 7×4×3 k-points: 0.73 min on 16 virtual CPU cores (AMD EPYC)
VASP, r²SCAN, valence states, AgCl, 2 atoms, 500 eV, 9×9×9 k-points: 0.25 min on 16 virtual CPU cores (AMD EPYC)
VASP, LAK, valence states, AgCl, 2 atoms, 500 eV, 9×9×9 k-points: 0.33 min on 16 virtual CPU cores (AMD EPYC)
VASP, r²SCAN, valence states, NaCl, 2 atoms, 500 eV, 9×9×9 k-points: 0.40 min on 16 virtual CPU cores (Intel(R) Xeon(R) Processor @ 2.80GHz)
VASP, LAK, valence states, NaCl, 2 atoms, 500 eV, 9×9×9 k-points: 0.37 min on 16 virtual CPU cores (AMD EPYC)
VASP, r²SCAN, valence states, HgCl, 4 atoms, 500 eV, 7×7×5 k-points: 0.57 min on 16 virtual CPU cores (AMD EPYC)
VASP, LAK, valence states, HgCl, 4 atoms, 500 eV, 7×7×5 k-points: 0.68 min on 16 virtual CPU cores (AMD EPYC)
```

